# Simulated properties of NiH2BrN, polymorph S2

The nominal charges in NiH2BrN are Ni +2, H +1, Br -1 and N -3. A structure search gave the polymorphs and their orderings their names. “The learned potential” is the interatomic potential of that search. Our DFT code, like VASP, is a plane-wave DFT code. r²SCAN+EpsX is a hybrid whose share of exact exchange is set by the crystal's calculated ε∞. These logs supplement a report on the compound, whose other calculations supply the inputs that aren't derived here.

S2, an ordered state, as relaxed in r²SCAN+rVV10 with no U, in fractional coordinates:
P21; a 6.158, b 3.780, c 10.834, α 90.0, β 98.5, γ 90.0
Ni 2a 0.113 0.490 0.612
Ni 2a 0.365 0.796 0.864
H 2a 0.980 0.505 0.269
H 2a 0.772 0.818 0.588
H 2a 0.966 0.645 0.802
H 2a 0.245 0.985 0.506
Br 2a 0.262 0.294 0.006
Br 2a 0.474 0.296 0.715
N 2a 0.144 0.190 0.473
N 2a 0.081 0.758 0.755
Ni has 4 or 6 Br/N at 1.87–2.64 Å; H has 1 N at 1.02–1.03 Å.
By those neighbours, the Ni polyhedra share corners and edges with one another and form sheets; the H polyhedra share corners with one another and form isolated groups. All the bonds between cations and anions together form sheets.

A calculation below may use another cell or other axes, or relax the structure again.

## Magnetism of NiH2BrN, polymorph S2

These runs look for the magnetic ground state. They fix a Hubbard U, try several fillings of the open shells, and go on to compare spin orders where there are any to compare.

Starting structure, polymorph S2, as r²SCAN+rVV10 relaxed it
atoms  volume (Å³ an atom)
20     12.470

Our DFT code, linear response in r²SCAN+U, polymorph S2, in a first state, with U in = Ni 4.0 eV, cell repeated 2×2×1
Crystal: 80 atoms, lattice volume = 997.619 Å³
Ni (atom 12 and its equivalents): n₀ = 8.6473, χ₀ = -0.1803 eV⁻¹, χ = -0.0734 eV⁻¹, U = 8.073 eV
Ni (atom 13 and its equivalents): n₀ = 8.6472, χ₀ = -0.1803 eV⁻¹, χ = -0.0734 eV⁻¹, U = 8.073 eV
Ni (atom 14 and its equivalents): n₀ = 8.3150, χ₀ = -0.1060 eV⁻¹, χ = -0.0734 eV⁻¹, U = 4.181 eV
Ni (atom 15 and its equivalents): n₀ = 8.3148, χ₀ = -0.1060 eV⁻¹, χ = -0.0734 eV⁻¹, U = 4.180 eV

Our DFT code, linear response in r²SCAN+U, polymorph S2, in the lowest state of an earlier search, with U in = Ni 6.13 eV, cell repeated 2×2×1
Crystal: 80 atoms, lattice volume = 997.619 Å³
Ni (atom 12 and its equivalents): n₀ = 8.5730, χ₀ = -0.1573 eV⁻¹, χ = -0.0775 eV⁻¹, U = 6.540 eV
Ni (atom 13 and its equivalents): n₀ = 8.5729, χ₀ = -0.1573 eV⁻¹, χ = -0.0775 eV⁻¹, U = 6.540 eV
Ni (atom 14 and its equivalents): n₀ = 8.2543, χ₀ = -0.0797 eV⁻¹, χ = -0.0603 eV⁻¹, U = 4.030 eV
Ni (atom 15 and its equivalents): n₀ = 8.2540, χ₀ = -0.0797 eV⁻¹, χ = -0.0603 eV⁻¹, U = 4.029 eV

Our DFT code, linear response in r²SCAN+U, polymorph S2, in the lowest state of the search below, with U in = Ni 5.28 eV, cell repeated 2×2×1
Crystal: 80 atoms, lattice volume = 997.619 Å³
Ni (atom 12 and its equivalents): n₀ = 8.5999, χ₀ = -0.1659 eV⁻¹, χ = -0.0778 eV⁻¹, U = 6.820 eV
Ni (atom 13 and its equivalents): n₀ = 8.5998, χ₀ = -0.1659 eV⁻¹, χ = -0.0778 eV⁻¹, U = 6.820 eV
Ni (atom 14 and its equivalents): n₀ = 8.2778, χ₀ = -0.0896 eV⁻¹, χ = -0.0655 eV⁻¹, U = 4.090 eV
Ni (atom 15 and its equivalents): n₀ = 8.2776, χ₀ = -0.0895 eV⁻¹, χ = -0.0655 eV⁻¹, U = 4.089 eV

U by element, polymorph S2. The U used comes from the state before the last search, as the mean over that element's sites, and the last column is how far it moves when recalculated in that search's lowest state
element  U used (eV)  from             change (eV)
Ni       5.28         linear response  0.17

Occupation-matrix control in r²SCAN+U, polymorph S2, Ni with 8 electrons: 12 of 12 starts converged (the shell has 10 high-spin fillings), and the lowest 10 are listed. Heights are counted from the state that the search began with, which lies below them all
start                               above lowest (eV an ion)  gap (eV)  moments (μB)
↑ z2 xz yz x2-y2 xy, ↓ z2 xz xy     0.2083                    0.95      Ni |m| 1.56 to 1.64 Br |m| 0.09 to 0.10
↑ z2 xz yz x2-y2 xy, ↓ z2 yz xy     0.2083                    0.95      Ni |m| 1.56 to 1.64 Br |m| 0.09 to 0.10
↑ z2 xz yz x2-y2 xy, ↓ xz x2-y2 xy  0.2083                    0.96      Ni |m| 1.56 to 1.64 Br |m| 0.09 to 0.10
↑ z2 xz yz x2-y2 xy, ↓ xz yz x2-y2  0.2083                    0.95      Ni |m| 1.56 to 1.64 Br |m| 0.09 to 0.10
↑ z2 xz yz x2-y2 xy, ↓ yz x2-y2 xy  0.2083                    0.95      Ni |m| 1.56 to 1.64 Br |m| 0.09 to 0.10
↑ z2 xz yz x2-y2 xy, ↓ z2 xz x2-y2  0.2083                    0.96      Ni |m| 1.56 to 1.64 Br |m| 0.09 to 0.10
↑ z2 xz yz x2-y2 xy, ↓ z2 x2-y2 xy  0.2083                    0.95      Ni |m| 1.56 to 1.64 Br |m| 0.09 to 0.10
↑ z2 xz yz x2-y2 xy, ↓ z2 yz x2-y2  0.2083                    0.95      Ni |m| 1.56 to 1.64 Br |m| 0.09 to 0.10
↑ z2 xz yz x2-y2 xy, ↓ xz yz xy     0.2084                    0.96      Ni |m| 1.56 to 1.64 Br |m| 0.09 to 0.10
↑ z2 xz yz x2-y2 xy, ↓ z2 xz yz     0.6043                    1.24      Ni |m| 1.49 to 1.65 Br |m| 0.09 to 0.12

Our DFT code, U-ramping in r²SCAN+U, polymorph S2 (some columns)
ramp step   1: up U = 0.0000 eV  F+E_penalty+E_count = -36226.65303172 eV  (n_scf = 27, accepted)
ramp step   2: up U = 0.2500 eV  F+E_penalty+E_count = -36226.36677982 eV  (n_scf = 14, accepted)
ramp step   3: up U = 0.5000 eV  F+E_penalty+E_count = -36226.08440535 eV  (n_scf = 15, accepted)
ramp step   4: up U = 1.0000 eV  F+E_penalty+E_count = -36225.53070727 eV  (n_scf = 17, accepted)
ramp step   5: up U = 1.5000 eV  F+E_penalty+E_count = -36224.99095627 eV  (n_scf = 20, accepted)
ramp step   6: up U = 2.2500 eV  F+E_penalty+E_count = -36224.20588869 eV  (n_scf = 26, accepted)
ramp step   7: up U = 3.0000 eV  F+E_penalty+E_count = -36223.44874117 eV  (n_scf = 32, accepted)
ramp step   8: up U = 3.7500 eV  F+E_penalty+E_count = -36222.71752343 eV  (n_scf = 36, accepted)
ramp step   9: up U = 4.5000 eV  F+E_penalty+E_count = -36222.01214244 eV  (n_scf = 37, accepted)
ramp step  10: up U = 5.2500 eV  F+E_penalty+E_count = -36221.33119560 eV  (n_scf = 52, accepted)
ramp step  11: up U = 5.2800 eV  F+E_penalty+E_count = -36221.30445940 eV  (n_scf = 26, accepted)

The routes to the ground state at that U, polymorph S2. Each is named for its start, which the run is free to leave. The fillings tried have the nominal charge's count of electrons, or one within an electron of it. Where none of them beat the state that the search began with, an element's lowest filling is that state's
route                          E (eV)        gap (eV)  moments (μB)
lowest of all                  -36221.32868  3.308     Ni +0.01,+0.01,+1.64,+1.64
each element's lowest filling  -36221.32868  3.308     Ni +0.01,+0.01,+1.64,+1.64
Our code's search              -36221.30445  3.324     Ni +0.01,+0.01,+1.64,+1.64
U-ramping                      -36221.30446  3.324     Ni +0.01,+0.01,+1.64,+1.64

Unlike fillings after relaxation of the cell and atoms in r²SCAN+U+D4, polymorph S2. The spin orders are calculated on filling 1
state      atoms  volume (Å³ an atom)  space group  E (eV)        gap (eV)  moments (μB)
filling 1  20     13.037               P2_1         -36222.90608  3.303     Ni +0.02,+0.02,+1.66,+1.66
filling 2  20     13.363               P2_1         -36223.88358  2.772     Ni +1.68,+1.68,+1.66,+1.66

The same in HSE06+D4, polymorph S2
state      E (eV)        gap (eV)  moments (μB)
filling 2  -36165.79981  2.864     Ni +1.62,+1.62,+1.60,+1.60 Br +0.12,+0.13,+0.13,+0.12
filling 1  -36165.94506  3.537     Ni +0.02,+0.02,+1.60,+1.60 Br +0.11,+0.08,+0.08,+0.11

The primitive cell to which the supercells and wavevectors below refer, and its spins, polymorph S2
a =   3.8044  -0.0056  -0.0014  (Å; length 3.804)
b =   0.0113   6.2096   0.0009  (Å; length 6.210)
c =   0.0073   1.6541  11.0377  (Å; length 11.161)
element  fractional position   moment (μB)
Ni       0.7911 0.6163 0.3593  +1.66
Ni       0.2912 0.3450 0.6298  +1.66

Collinear spin orders in r²SCAN+U, polymorph S2: the lowest 14 of 26, each against parallel spins in its own supercell (rows of the matrix on the primitive cell)
supercell    spins     above parallel (meV a primitive cell)  gap (eV)
100/011/002  uudd      -3.506                                 3.27
100/020/001  uudd      -3.471                                 3.28
100/010/002  uudd      -2.311                                 3.29
100/013/004  uududdud  -0.568                                 3.27
100/011/004  uuduuddd  -0.568                                 3.27
100/011/004  uuuddudd  -0.482                                 3.27
100/013/004  uuuddddu  -0.467                                 3.26
110/021/002  uuuddudd  0.215                                  3.33
110/021/002  uuuudddd  0.221                                  3.30
100/020/001  uddu      1.343                                  3.31
100/011/002  uddu      1.383                                  3.28
300/010/001  uududd    1.991                                  3.32
101/010/003  uududd    2.009                                  3.32
100/010/002  uddu      2.377                                  3.33

The order that is called the lowest from here on, polymorph S2
uudd in 100/011/002

Heisenberg fit, E = −Σ J s·s′ over pairs of unit spins within 9.5 Å, polymorph S2: 26 orders, rms energy 3.005 meV, rms miss of an order that is left out 0.689 meV
pair   distance (Å)  pairs a cell  J (meV)         error (meV)
Ni–Ni  3.75–3.75     2             0.994           0.118
Ni–Ni  3.80–3.80     2             1.455           0.117
Ni–Ni  6.10–6.10     2             -0.149          0.100
Ni–Ni  6.21–6.21     2             -0.140          0.100
Ni–Ni  6.56–6.56     2             -0.152          0.099
Ni–Ni  7.28–7.28     4             -0.228          0.053
Ni–Ni  7.61–7.61     2             -0.227          0.087
Ni–Ni  8.13–8.14     2             not determined
Ni–Ni  8.24–8.25     2             not determined
Ni–Ni  8.76–8.76     2             not determined
Ni–Ni  8.91–8.91     2             not determined

Our DFT code, HSE06, polymorph S2, the lowest order, run in supercell 100/011/002
Crystal: 40 atoms, lattice volume = 521.498 Å³
Magnetization: 0.0000 μB (128.0000 up, 128.0000 down)
Absolute magnetization: 10.3174 μB (∫|ρ↑−ρ↓|, with the PAW one-centre terms)
E sigma→0 (E₀):  -72326.192813 eV

Our DFT code, HSE06, polymorph S2, a rival (uu in 100/010/001), run in supercell 100/011/002
Crystal: 40 atoms, lattice volume = 521.498 Å³
Magnetization: 8.0000 μB (132.0000 up, 124.0000 down)
Absolute magnetization: 10.3263 μB (∫|ρ↑−ρ↓|, with the PAW one-centre terms)
E sigma→0 (E₀):  -72326.184722 eV

That rival above the lowest order, polymorph S2. It is the closest among the orders that fit one supercell with the lowest, kept their moments before the hybrid and differ from it in the fitted pairs' alignments. The hybrid's difference is rounded to a hundredth of a meV
functional  meV a primitive cell
r²SCAN+U    3.506
HSE06       4.050
other orders that lie below that rival in r²SCAN+U and weren't run in HSE06: 6, the nearest within 0.035 meV of the lowest

Classical Monte Carlo on the fitted couplings, without anisotropy, polymorph S2. Those that aren't determined keep the damped fit's own values. The order parameter m is the root of the spins' share in their strongest wavevector, and the other columns are the largest cell's. χ is from the net moment's mean square with nothing subtracted, so in a cell with a net moment it grows with the cell
T (K)  m, 480 spins  m, 896 spins  m, 3840 spins  C (k_B a spin)  χ (μB/T a spin)  net moment / saturation  wavevector
2.21   0.872         0.905         0.908          1.00            0.033            0.005                    0 0.5 0.5
2.94   0.848         0.866         0.850          0.90            0.0315           0.006                    0 0.5 0.5
3.9    0.810         0.820         0.828          0.99            0.0306           0.006                    0 0.5 0.5
5      0.745         0.769         0.786          1.19            0.0355           0.008                    0 0.5 0.5
6.39   0.664         0.728         0.648          1.19            0.0313           0.008                    0 0.5 0.5
8.48   0.615         0.615         0.500          1.06            0.0339           0.010                    0 0.5 0.375
10.5   0.552         0.533         0.435          1.60            0.0374           0.012                    0 0.5 0.375
13.9   0.401         0.316         0.198          2.05            0.0365           0.014                    0 0.5 0.375
18.5   0.215         0.172         0.096          0.74            0.039            0.016                    0 0.5 0.125
22.8   0.182         0.141         0.077          0.44            0.0351           0.017                    0 0.5 0.125
30.3   0.161         0.123         0.066          0.16            0.0273           0.017                    0 0.417 0.875

Peaks in that Monte Carlo, polymorph S2
spins  peak of m's variance (K)  maximum of smoothed C (K)  its height (k_B a spin)
480    6.88                      13.9                       1.87
896    7.02                      12.1                       1.66
3840   7.02                      13                         1.89
peak of m's variance for 8 sets of couplings drawn from the fit's errors, each cooled through half as many temperatures, 480 spins (K): 10.05, 5.43, 9.45, 5.61, 13.43, 14.54, 15.32, 4.63
their standard deviation (K): 4.3
m at the lowest temperature (0.577 K), from the smallest cell to the largest: 0.972, 0.976, 0.977
the largest cell's strongest wavevector at the 38 temperatures below the peak: 0 0.5 0.5 at 38
its highest m there: 0.977

The lowest order after its own relaxation in r²SCAN+U+D4, polymorph S2. A supercell has its own k-mesh, so this energy doesn't compare with the primitive cell's
state         atoms  volume (Å³ an atom)  space group  E (eV)        gap (eV)  moments (μB)
lowest order  40     13.037               P2_1         -72445.81964  3.301     Ni +0.01,+0.01,+1.66,+1.66,+0.01,+0.01,-1.66,-1.66



Our DFT code, the lowest of the runs with spin–orbit coupling, polymorph S2. Fully relativistic potentials give this energy a zero of its own.
r²SCAN+U gives a shell that isn't half full too little orbital moment, in an f shell by several times, so its orbital and total moments here are unreliable
Magnetization: |M| = 0.0000 μB,  M = (+0.0000, +0.0000, -0.0000) μB
E sigma→0 (E₀):  -72403.376081 eV
--- Hubbard shell moments (per corrected site; Tr N in electrons; μ in μ_B) ---
  shell 0 (Ni): Tr N=8.5208  μ_S=(-0.0011, -0.0073, -0.0076)  μ_L=(-0.0136, -0.0006, -0.0375)  μ=(-0.0148, -0.0079, -0.0451)
  shell 1 (Ni): Tr N=8.5208  μ_S=(+0.0011, -0.0073, -0.0075)  μ_L=(+0.0136, -0.0005, -0.0376)  μ=(+0.0148, -0.0078, -0.0451)
  shell 2 (Ni): Tr N=8.2619  μ_S=(-0.0000, +1.2112, +1.2112)  μ_L=(+0.0001, +0.0609, +0.0570)  μ=(+0.0001, +1.2721, +1.2682)
  shell 3 (Ni): Tr N=8.2619  μ_S=(+0.0000, +1.2112, +1.2112)  μ_L=(-0.0001, +0.0609, +0.0570)  μ=(-0.0001, +1.2721, +1.2682)
  shell 4 (Ni): Tr N=8.5208  μ_S=(+0.0011, +0.0073, +0.0076)  μ_L=(+0.0136, +0.0006, +0.0375)  μ=(+0.0148, +0.0079, +0.0451)
  (the other shells' lines are left out)

Our DFT code, high-frequency dielectric tensor by linear response in HSE06, polymorph S2, and the hybrid's share of exact exchange
  3.856   -0.001   -0.001
 -0.001    3.410   -0.335
 -0.001   -0.335    4.000
3 / trace = 3 / 11.266 = 0.266
Our DFT code warned that the k-mesh looks too coarse for this response.

On the structure relaxed in r2SCAN+EpsX+D4, polymorph S2 (40 atoms, P2_1, 12.729 Å³ an atom). The gaps are between the points of a coarse k-mesh, and so are upper limits
method and order                E (eV)        gap (eV)  net moment (μB)  moments (μB)
r2SCAN+EpsX+D4, lowest order    -72433.6572   5.409     0.0              Ni +0.02,+0.02,+1.65,+1.65,+0.02,+0.02,-1.65,-1.65
r2SCAN+EpsX+D4, parallel spins  -72433.64742  5.324     8.0              Ni +0.02,+0.02,+1.65,+1.65,+0.02,+0.02,+1.65,+1.65
HSE06+D4, lowest order          -72332.09348  3.602     0.0              Ni +0.02,+0.02,+1.59,+1.59,+0.01,+0.01,-1.59,-1.59 Br +0.11,+0.08,+0.08,+0.11,-0.11,-0.09,-0.09,-0.11

The lowest order's own cell after that relaxation, and its moments over 0.3 μB, polymorph S2
a =  -3.7831   0.0059   0.0014  (Å; length 3.783)
b =   0.0035   4.5171 -10.9238  (Å; length 11.821)
c =  -0.0211 -12.3189  -0.0036  (Å; length 12.319)
element  fractional position   moment (μB)
Ni       0.2128 0.6407 0.0120  +1.65
Ni       0.7127 0.3702 0.0128  +1.65
Ni       0.2127 0.6408 0.5121  -1.65
Ni       0.7126 0.3701 0.5127  -1.65

### Limits

An order is the lowest only among the collinear ones that were tried, and on the one state of the open shells that they started from. Any temperature is for classical spins with fitted couplings. For an open f shell that isn't half filled, those leave out the shell's large anisotropy, and the temperature is no prediction.

## Charges and bonding of NiH2BrN in polymorph S2

It is one ordered structure, in space group P21.

Bader's analysis divides space at the surfaces across which the electron density has no gradient, so that each nucleus has a basin. The basins were found in the density of all electrons, rebuilt from the projector-augmented waves, with the weights of Yu and Trinkle in critic2. The smooth valence density was then added up in them, since a grid can't resolve the cusps at the nuclei.

The cell has 20 atoms, and these vectors in Å, which fix the axes x, y and z and all fractional coordinates: a₁ = (3.7802, -0.0059, -0.0018); a₂ = (0.0106, 6.1579, -0.0090); a₃ = (0.0058, 1.6228, 10.7117). The density is that of r²SCAN+rVV10 in VASP at 600 eV, on a 6×4×2 mesh of k-points, and is tabulated on a grid of 64×108×192 points. A Hubbard U − J of 2.2 eV on the d shell of Ni is added, as calculated in VASP for this composition, chosen within the range tried to match HSE06's moment, and the structure is kept as it was relaxed, without a U and with the relaxation's own spins. The spins are in the lowest collinear order that was found for a cell of 20 atoms, with all parallel.

```
       N       E                     dE             d eps       ncg     rms          rms(c)
DAV:   1     0.274557095934E+04    0.27456E+04   -0.64353E+04 15200   0.369E+03
DAV:   2     0.387844882738E+03   -0.23577E+04   -0.21992E+04 16564   0.123E+03
DAV:   3    -0.130812046999E+03   -0.51866E+03   -0.47661E+03 18644   0.749E+02
DAV:   4    -0.210105880849E+03   -0.79294E+02   -0.74187E+02 18556   0.353E+02
DAV:   5    -0.220216525582E+03   -0.10111E+02   -0.96784E+01 18736   0.163E+02
DAV:   6    -0.221593269165E+03   -0.13767E+01   -0.13234E+01 18472   0.416E+01    0.465E+01
DAV:   7    -0.167449484278E+03    0.54144E+02   -0.21549E+02 16280   0.408E+02    0.224E+01
DAV:   8    -0.166910476282E+03    0.53901E+00   -0.19279E+01 16352   0.145E+02    0.121E+01
DAV:   9    -0.167416500830E+03   -0.50602E+00   -0.51691E+00 18176   0.691E+01    0.796E+00
DAV:  10    -0.167828130856E+03   -0.41163E+00   -0.23766E+00 18584   0.320E+01    0.448E+00
DAV:  11    -0.167986557835E+03   -0.15843E+00   -0.69683E-01 18616   0.385E+01    0.212E+00
DAV:  12    -0.168023557741E+03   -0.37000E-01   -0.26382E-01 18624   0.103E+01    0.115E+00
DAV:  13    -0.168014680191E+03    0.88775E-02   -0.24591E-02 16728   0.825E+00    0.682E-01
DAV:  14    -0.168013956601E+03    0.72359E-03   -0.21105E-02 18176   0.695E+00    0.219E-01
DAV:  15    -0.168014610284E+03   -0.65368E-03   -0.71812E-03 17584   0.135E+00    0.972E-02
DAV:  16    -0.168014877594E+03   -0.26731E-03   -0.70097E-04 18328   0.819E-01    0.571E-02
DAV:  17    -0.168014976715E+03   -0.99121E-04   -0.18120E-04 14368   0.461E-01    0.343E-02
DAV:  18    -0.168014995910E+03   -0.19195E-04   -0.19712E-04 14848   0.415E-01    0.213E-02
DAV:  19    -0.168015000851E+03   -0.49409E-05   -0.28855E-05  8904   0.247E-01
   1 F= -.16801500E+03 E0= -.16801500E+03  d E =-.728979E-19  mag=     4.0000
```

This is critic2's table, with the atoms in order of atomic number. Volumes are in bohr³, each of 0.14818 Å³. The last column has the valence electrons in each basin, and the columns cp, ncp and mult, which label the sites, aren't used. Nor are Pop and Lap, the sums of the whole density and its Laplacian, which the cusps spoil.

```
* Integrated atomic properties
# Integrable properties 1 to 4
# Id   cp   ncp   Name  Z   mult     Volume            Pop             Lap          electrons
  1    1    1      H    1   --   2.59256256E+01  6.29217126E-01 -9.09164760E-03  6.27734516E-01
  2    2    2      H    1   --   2.83556871E+01  6.14215173E-01  7.39401451E-03  6.12711543E-01
  3    3    3      H    1   --   2.83855431E+01  6.16720189E-01  1.77860720E-02  6.15230489E-01
  4    4    4      H    1   --   2.74575360E+01  6.14185476E-01 -3.32419052E-02  6.12712254E-01
  5    5    5      H    1   --   2.64329847E+01  6.20783463E-01  7.31200035E-03  6.19302233E-01
  6    6    6      H    1   --   2.59262872E+01  6.30257112E-01 -5.56317450E-03  6.28788619E-01
  7    7    7      H    1   --   2.63818500E+01  6.20233367E-01  7.10845049E-03  6.18744479E-01
  8    8    8      H    1   --   2.75063180E+01  6.15325395E-01 -5.66686031E-02  6.13854098E-01
  9    9    9      N    7   --   8.31040090E+01  8.13227620E+00  7.07854532E-03  6.12754219E+00
  10   10   10     N    7   --   8.60164353E+01  8.19806061E+00 -2.20098444E-02  6.20054463E+00
  11   11   11     N    7   --   8.32025102E+01  8.12833309E+00  1.62300840E-02  6.13063309E+00
  12   12   12     N    7   --   8.60087397E+01  8.18862393E+00 -1.49766801E-01  6.20046123E+00
  13   13   13     Ni   28  --   8.08422919E+01  2.59807779E+01  3.38779936E-02  1.71561306E+01
  14   14   14     Ni   28  --   8.07749946E+01  2.62011301E+01 -1.40938820E-01  1.71562980E+01
  15   15   15     Ni   28  --   7.20993765E+01  2.67272360E+01 -1.55869773E-01  1.69416899E+01
  16   16   16     Ni   28  --   7.21537013E+01  2.78294430E+01 -2.17411058E-01  1.69415536E+01
  17   17   17     Br   35  --   1.98544621E+02  3.47684214E+01  1.58555898E-02  7.55040581E+00
  18   18   18     Br   35  --   2.12715412E+02  3.47188793E+01 -1.10284432E-01  7.54772939E+00
  19   19   19     Br   35  --   2.12752595E+02  3.67912531E+01  3.23822388E-01  7.54759319E+00
  20   20   20     Br   35  --   1.98477834E+02  3.68202256E+01  4.64380921E-01  7.55033917E+00
------------------------------------------------------------------------------------------------
  Sum                            1.68306435E+03  2.87445598E+02 -4.14451806E-12  1.27999999E+02
```

critic2 took 4.7 s, reading the grids included, with 16 threads (AMD EPYC).

The basins hold 128.000 of the cell's 128 valence electrons, and fill 249.40 of its 249.40 Å³. An atom's charge is the valence count that the calculation gives it, less the electrons N in its basin. Its radius is that of a sphere of the basin's volume.

The moments are sums of VASP's spin density in soft-edged spheres round the atoms, as large as can be without overlapping (radii Ni 0.85 Å, Br 1.11 Å). They miss the spin between the spheres, so they can lie below VASP's projected moments.

| Site | Atoms | Fractional position | Valence | N | Charge (e) | Volume (Å³) | Radius (Å) | Moment in a sphere (μB) |
| --- | --- | --- | --- | --- | --- | --- | --- | --- |
| Ni1 | 2 | 0.490 0.867 0.107 | 18 | 17.156 | +0.844 | 11.97 | 1.42 | +0.01, +0.01 |
| Ni2 | 2 | 0.796 0.615 0.359 | 18 | 16.942 | +1.058 | 10.69 | 1.37 | +1.56, +1.56 |
| H1 | 2 | 0.505 0.000 0.764 | 1 | 0.628 | +0.372 | 3.84 | 0.97 | 0.00, 0.00 |
| H2 | 2 | 0.818 0.208 0.083 | 1 | 0.614 | +0.386 | 4.20 | 1.00 | 0.00, 0.00 |
| H3 | 2 | 0.645 0.014 0.296 | 1 | 0.613 | +0.387 | 4.07 | 0.99 | 0.00, 0.00 |
| H4 | 2 | 0.985 0.735 0.001 | 1 | 0.619 | +0.381 | 3.91 | 0.98 | 0.00, 0.00 |
| Br1 | 2 | 0.294 0.719 0.501 | 7 | 7.550 | -0.550 | 29.42 | 1.91 | +0.11, +0.11 |
| Br2 | 2 | 0.296 0.506 0.210 | 7 | 7.548 | -0.548 | 31.52 | 1.96 | +0.08, +0.08 |
| N1 | 2 | 0.190 0.836 0.968 | 5 | 6.129 | -1.129 | 12.32 | 1.43 | 0.00, 0.00 |
| N2 | 2 | 0.758 0.899 0.250 | 5 | 6.200 | -1.200 | 12.75 | 1.45 | +0.02, +0.02 |

For an error bar the charges were found again in r²SCAN+U with lighter settings: 500 eV, a 3×2×1 mesh, a grid of 54×90×150 points and no rVV10.

```
* Integrated atomic properties
# Integrable properties 1 to 4
# Id   cp   ncp   Name  Z   mult     Volume            Pop             Lap          electrons
  1    1    1      H    1   --   2.60757333E+01  6.23091613E-01  2.31187772E-02  6.21529575E-01
  2    2    2      H    1   --   2.77584978E+01  5.97598055E-01 -3.17863826E-01  5.95987838E-01
  3    3    3      H    1   --   2.78068638E+01  6.00771596E-01  7.91548419E-03  5.99157759E-01
  4    4    4      H    1   --   2.69506729E+01  5.99694187E-01 -7.33457483E-02  5.98115784E-01
  5    5    5      H    1   --   2.63101346E+01  6.10329930E-01 -4.33808845E-02  6.08733200E-01
  6    6    6      H    1   --   2.58653179E+01  6.15575172E-01 -2.21857227E-03  6.13961850E-01
  7    7    7      H    1   --   2.60815241E+01  6.05184703E-01 -1.38025323E-02  6.03563976E-01
  8    8    8      H    1   --   2.67616009E+01  5.91876878E-01  4.18481685E-02  5.90217030E-01
  9    9    9      N    7   --   8.35388698E+01  8.13946163E+00 -1.13567618E-01  6.14765832E+00
  10   10   10     N    7   --   8.64027482E+01  8.21840607E+00 -1.45845940E-02  6.22352593E+00
  11   11   11     N    7   --   8.38478946E+01  8.16009386E+00  3.21539511E-03  6.15620359E+00
  12   12   12     N    7   --   8.64403173E+01  8.23186800E+00  1.74323159E-01  6.22396645E+00
  13   13   13     Ni   28  --   8.09433754E+01  2.67192582E+01  6.10050890E-02  1.71642306E+01
  14   14   14     Ni   28  --   8.08815101E+01  2.56445717E+01 -5.79162783E-01  1.71645558E+01
  15   15   15     Ni   28  --   7.18891657E+01  2.68152765E+01 -2.90711431E-02  1.69370004E+01
  16   16   16     Ni   28  --   7.19440562E+01  2.72157222E+01  9.53218759E-01  1.69368754E+01
  17   17   17     Br   35  --   1.98686790E+02  3.55744497E+01 -7.60713671E-02  7.55435819E+00
  18   18   18     Br   35  --   2.13113140E+02  3.40099545E+01  2.13832189E-01  7.55311165E+00
  19   19   19     Br   35  --   2.13147582E+02  5.40962985E+01  8.13305838E-01  7.55290769E+00
  20   20   20     Br   35  --   1.98618557E+02  3.59330503E+01 -1.02871379E+00  7.55433725E+00
------------------------------------------------------------------------------------------------
  Sum                            1.68306435E+03  3.03602533E+02 -8.61377636E-12  1.27999998E+02
```

critic2 took 3.0 s, reading the grids included, with 16 threads (Intel(R) Xeon(R) Processor @ 2.80GHz).

Then they were found with those settings in the hybrid HSE06, with no U.

```
       N       E                     dE             d eps       ncg     rms          rms(c)
DAV:   1    -0.113726434801E+03   -0.11373E+03   -0.15455E+00  2304   0.318E+01    0.102E+00
DAV:   2    -0.113746874053E+03   -0.20439E-01   -0.22743E-01  2260   0.114E+01    0.564E-01
DAV:   3    -0.113749074881E+03   -0.22008E-02   -0.34400E-02  2224   0.488E+00    0.411E-01
DAV:   4    -0.113747605111E+03    0.14698E-02   -0.35951E-03  1456   0.253E+00    0.304E-01
DAV:   5    -0.113746503394E+03    0.11017E-02   -0.85791E-04  1008   0.123E+00    0.227E-01
DAV:   6    -0.113746140978E+03    0.36242E-03   -0.20401E-03  1104   0.784E-01    0.165E-01
DAV:   7    -0.113746122236E+03    0.18742E-04   -0.15654E-03   988   0.681E-01    0.118E-01
DAV:   8    -0.113746117835E+03    0.44014E-05   -0.50540E-04   844   0.562E-01    0.871E-02
DAV:   9    -0.113746131106E+03   -0.13271E-04   -0.39329E-04   796   0.511E-01    0.642E-02
DAV:  10    -0.113746150889E+03   -0.19782E-04   -0.31446E-04   736   0.526E-01    0.486E-02
DAV:  11    -0.113746175451E+03   -0.24562E-04   -0.28484E-04   728   0.464E-01    0.360E-02
DAV:  12    -0.113746197172E+03   -0.21722E-04   -0.22134E-04   708   0.474E-01    0.283E-02
DAV:  13    -0.113746217241E+03   -0.20069E-04   -0.19328E-04   696   0.433E-01    0.209E-02
DAV:  14    -0.113746235534E+03   -0.18293E-04   -0.16787E-04   680   0.404E-01
   1 F= -.11374624E+03 E0= -.11374624E+03  d E =-.188142E-15  mag=     4.0000
```

```
* Integrated atomic properties
# Integrable properties 1 to 4
# Id   cp   ncp   Name  Z   mult     Volume            Pop             Lap          electrons
  1    1    1      H    1   --   2.57919446E+01  6.17016019E-01  1.50829854E-02  6.15653123E-01
  2    2    2      H    1   --   2.76568832E+01  5.96181646E-01 -3.96488980E-01  5.94703529E-01
  3    3    3      H    1   --   2.77080028E+01  5.99475793E-01  1.31174806E-02  5.97994621E-01
  4    4    4      H    1   --   2.68078801E+01  5.97369434E-01 -8.37677458E-02  5.95927101E-01
  5    5    5      H    1   --   2.61020689E+01  6.07154221E-01 -4.51244649E-02  6.05729799E-01
  6    6    6      H    1   --   2.55843296E+01  6.09664090E-01 -1.98371064E-03  6.08249276E-01
  7    7    7      H    1   --   2.58653141E+01  6.01912791E-01 -1.83763449E-02  6.00464953E-01
  8    8    8      H    1   --   2.66205573E+01  5.89611652E-01  3.28231174E-02  5.88087806E-01
  9    9    9      N    7   --   8.37832753E+01  8.14907735E+00 -1.19191890E-01  6.15699272E+00
  10   10   10     N    7   --   8.65049363E+01  8.22253806E+00 -2.70859871E-02  6.22749623E+00
  11   11   11     N    7   --   8.41004100E+01  8.16982920E+00  1.04213851E-02  6.16566462E+00
  12   12   12     N    7   --   8.65428984E+01  8.23605792E+00  6.23130719E-03  6.22801095E+00
  13   13   13     Ni   28  --   8.06955884E+01  2.67105944E+01  4.22838123E-02  1.71556291E+01
  14   14   14     Ni   28  --   8.06352108E+01  2.56358802E+01 -8.04524273E-01  1.71558728E+01
  15   15   15     Ni   28  --   7.24056555E+01  2.68287880E+01  5.05199138E-02  1.69506946E+01
  16   16   16     Ni   28  --   7.24592702E+01  2.72291760E+01  1.02615501E+00  1.69505290E+01
  17   17   17     Br   35  --   1.98485616E+02  3.55687487E+01 -7.53752874E-02  7.54838246E+00
  18   18   18     Br   35  --   2.13430567E+02  3.40098702E+01  2.77164231E-01  7.55283857E+00
  19   19   19     Br   35  --   2.13467079E+02  5.40961579E+01  9.77410356E-01  7.55272835E+00
  20   20   20     Br   35  --   1.98416865E+02  3.59273598E+01 -8.79290917E-01  7.54834873E+00
------------------------------------------------------------------------------------------------
  Sum                            1.68306435E+03  3.03602463E+02  1.09975362E-11  1.27999998E+02
```

The error bar is the root of the sum of the squares of the two changes in each element's mean. It covers the settings and the choice between these two functionals, and not the choice of how to divide space.

| Element | First run (e) | Lighter settings (e) | HSE06 (e) | ± |
| --- | --- | --- | --- | --- |
| Ni | +0.951 | +0.949 | +0.947 | 0.003 |
| H | +0.381 | +0.396 | +0.399 | 0.015 |
| Br | -0.549 | -0.554 | -0.551 | 0.006 |
| N | -1.165 | -1.188 | -1.195 | 0.024 |

Hirshfeld's rule divides space otherwise. It shares the density at each point among the atoms in proportion to their free, neutral densities, and usually gives smaller charges. Here it was applied to the smooth valence density of the first run.

```
* Integrated atomic properties
# Integrable properties 1 to 4
# Id   cp   ncp   Name  Z   mult     Volume            Pop             Lap          electrons
  1    1    1      H    1   --   3.59282301E+01  9.33488890E-01  1.04209629E+00  9.28930122E-01
  2    2    2      H    1   --   4.17665312E+01  9.25399479E-01  1.04996774E+00  9.20655344E-01
  3    3    3      H    1   --   4.17060786E+01  9.25405369E-01  1.05066964E+00  9.20661289E-01
  4    4    4      H    1   --   4.26387139E+01  9.38311543E-01  1.07680020E+00  9.33213986E-01
  5    5    5      H    1   --   3.81447473E+01  9.31792322E-01  1.06712749E+00  9.27121570E-01
  6    6    6      H    1   --   3.59157632E+01  9.33497151E-01  1.04230784E+00  9.28945047E-01
  7    7    7      H    1   --   3.80570557E+01  9.31936166E-01  1.06700037E+00  9.27273634E-01
  8    8    8      H    1   --   4.26552046E+01  9.38272300E-01  1.07654861E+00  9.33170554E-01
  9    9    9      N    7   --   5.86612363E+01  7.20324627E+00 -2.17056377E+00  5.21377255E+00
  10   10   10     N    7   --   6.01535351E+01  7.24590869E+00 -2.25518653E+00  5.26255803E+00
  11   11   11     N    7   --   5.86717748E+01  7.19606600E+00 -2.16872446E+00  5.21359131E+00
  12   12   12     N    7   --   6.01612166E+01  7.23654307E+00 -2.25185330E+00  5.26252811E+00
  13   13   13     Ni   28  --   1.10164997E+02  2.67449893E+01  5.47760549E-01  1.78975316E+01
  14   14   14     Ni   28  --   1.10102713E+02  2.69652463E+01  5.47167251E-01  1.78975840E+01
  15   15   15     Ni   28  --   1.15287282E+02  2.76493351E+01  1.10391606E+00  1.78323584E+01
  16   16   16     Ni   28  --   1.15378654E+02  2.87513669E+01  1.09994098E+00  1.78320932E+01
  17   17   17     Br   35  --   1.67759014E+02  3.42581484E+01 -6.85450480E-01  7.05897775E+00
  18   18   18     Br   35  --   1.71086347E+02  3.41770780E+01 -7.72771330E-01  7.02504694E+00
  19   19   19     Br   35  --   1.71113426E+02  3.62496528E+01 -7.76405546E-01  7.02510916E+00
  20   20   20     Br   35  --   1.67711832E+02  3.63099136E+01 -6.90347630E-01  7.05887657E+00
------------------------------------------------------------------------------------------------
  Sum                            1.68306435E+03  2.87445598E+02  1.67737824E-10  1.27999999E+02
```

critic2 took 9.3 s, reading the grids included, with 16 threads (AMD EPYC).

| Element | Valence | Mean N | Hirshfeld charge (e) | Bader charge (e) |
| --- | --- | --- | --- | --- |
| Ni | 18 | 17.865 | +0.135 | +0.951 |
| H | 1 | 0.927 | +0.073 | +0.381 |
| Br | 7 | 7.042 | -0.042 | -0.549 |
| N | 5 | 5.238 | -0.238 | -1.165 |

The nominal charges are oxidation states that were assumed with the composition, and not calculated, so they need not be this structure's. Against them the mean Bader charges are Ni +0.95 for +2 (48%), H +0.38 for +1 (38%), Br -0.55 for -1 (55%) and N -1.16 for -3 (39%).

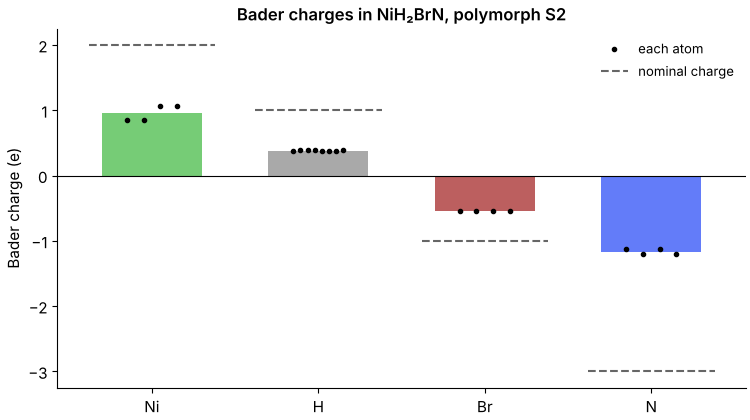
The Bader charge of each atom (dots) and each element's mean (bars), with the assumed nominal charges (dashed).

Neighbours are pairs with no third atom in the sphere that they span, and within 1.2 times either atom's nearest distance, with each distance scaled by the two covalent radii. A contact with under a fifth of the density of the densest one between the same elements is left out, as is one whose line dips twice. Along each pair's straight line the density of all electrons was interpolated, and its least value found. That lies close to the bond critical point of an unbent bond. It is low where closed shells touch, and higher where electrons are shared. Its place divides the distance into two radii.

| Pair | Distance (Å) | In the cell | Least density (e/Å³) | First radius (Å) | Second radius (Å) |
| --- | --- | --- | --- | --- | --- |
| H2–N1 | 1.022 | 2 | 2.294 | 0.26 | 0.77 |
| H3–N2 | 1.022 | 2 | 2.278 | 0.26 | 0.77 |
| H4–N1 | 1.023 | 1 | 2.285 | 0.26 | 0.77 |
| H4–N1 | 1.024 | 1 | 2.283 | 0.26 | 0.77 |
| H1–N2 | 1.026 | 2 | 2.259 | 0.26 | 0.77 |
| Ni1–N1 | 1.869 | 2 | 0.868 | 0.90 | 0.97 |
| Ni1–N2 | 1.890 | 2 | 0.814 | 0.91 | 0.98 |
| Ni1–N1 | 1.914 | 1 | 0.757 | 0.90 | 1.01 |
| Ni1–N1 | 1.915 | 1 | 0.756 | 0.90 | 1.01 |
| Ni2–N2 | 1.959 | 2 | 0.701 | 0.94 | 1.02 |
| Ni1–Br2 | 2.449 | 1 | 0.363 | 1.03 | 1.42 |
| Ni1–Br2 | 2.451 | 1 | 0.361 | 1.03 | 1.42 |
| Ni2–Br1 | 2.511 | 2 | 0.339 | 1.08 | 1.43 |
| Ni2–Br1 | 2.570 | 1 | 0.300 | 1.11 | 1.46 |
| Ni2–Br1 | 2.571 | 1 | 0.299 | 1.11 | 1.47 |
| Ni2–Br1 | 2.587 | 1 | 0.289 | 1.11 | 1.47 |
| Ni2–Br1 | 2.588 | 1 | 0.289 | 1.11 | 1.48 |
| Ni2–Br2 | 2.631 | 1 | 0.263 | 1.13 | 1.50 |
| Ni2–Br2 | 2.633 | 1 | 0.262 | 1.13 | 1.50 |
| Ni2–Br2 | 2.634 | 1 | 0.257 | 1.13 | 1.50 |
| Ni2–Br2 | 2.635 | 1 | 0.256 | 1.13 | 1.50 |

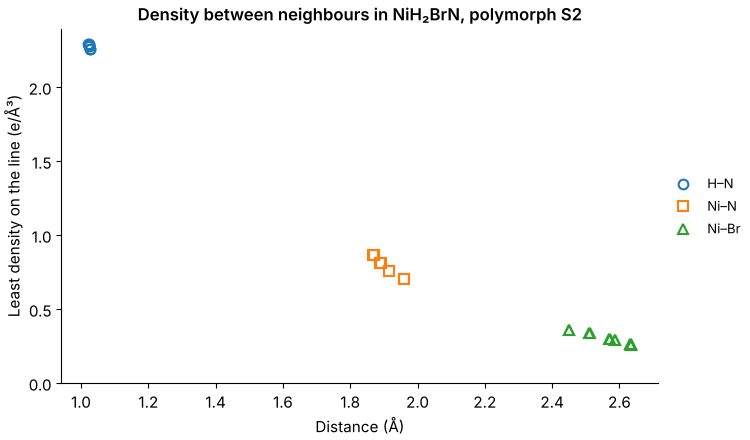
The least electron density on the straight line between each pair of neighbours, against their distance.

This is the density in e/Å³ along the densest contact of each pair of elements, against the share of the way from the first atom to the second.

| Share | H–N, 1.02 Å | Ni–N, 1.87 Å | Ni–Br, 2.45 Å |
| --- | --- | --- | --- |
| 0.15 | 2.42 | 31.1 | 19.3 |
| 0.20 | 2.32 | 18 | 7.23 |
| 0.25 | 2.29 | 8.59 | 2.54 |
| 0.30 | 2.32 | 3.94 | 0.993 |
| 0.35 | 2.4 | 1.96 | 0.503 |
| 0.40 | 2.51 | 1.18 | 0.373 |
| 0.45 | 2.67 | 0.907 | 0.374 |
| 0.50 | 2.86 | 0.876 | 0.446 |
| 0.55 | 3.1 | 0.989 | 0.575 |
| 0.60 | 3.37 | 1.23 | 0.773 |
| 0.65 | 3.69 | 1.6 | 1.05 |
| 0.70 | 4.21 | 2.11 | 1.45 |
| 0.75 | 5.62 | 2.77 | 2.29 |
| 0.80 | 10.6 | 3.55 | 5.67 |
| 0.85 | 29.2 | 4.92 | 22.9 |

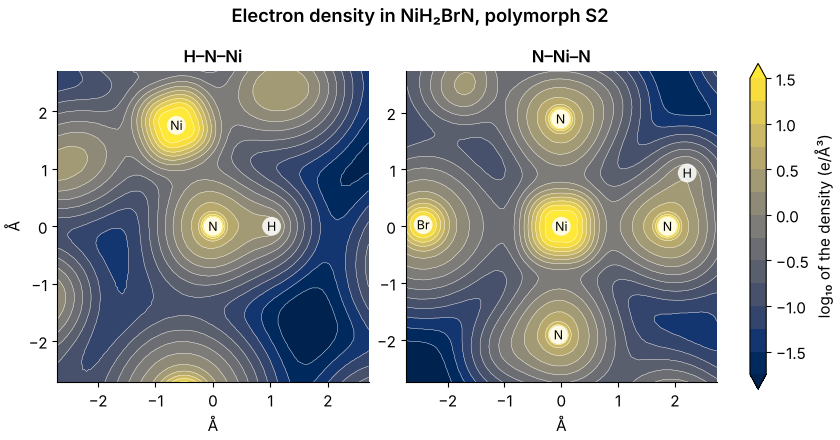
The density of all electrons in planes through H–N–Ni and N–Ni–N, with contours a quarter of a decade apart. Atoms within 0.35 Å of a plane are labelled.

The electron localisation function, ELF, is near 1 where electrons pair, 0.5 in a uniform gas, and near 0 between closed shells. It was found from the smooth valence orbitals, as the mean of the two spins', on a grid of 24×40×70 points, so it is only qualitative near a nucleus, and means nothing inside the cores. These are its values along the same lines.

| Share | H–N | Ni–N | Ni–Br |
| --- | --- | --- | --- |
| 0.25 | 0.98 | 0.41 | 0.21 |
| 0.30 | 0.98 | 0.26 | 0.09 |
| 0.35 | 0.96 | 0.16 | 0.05 |
| 0.40 | 0.95 | 0.12 | 0.08 |
| 0.45 | 0.93 | 0.17 | 0.26 |
| 0.50 | 0.89 | 0.38 | 0.59 |
| 0.55 | 0.84 | 0.66 | 0.80 |
| 0.60 | 0.76 | 0.85 | 0.86 |
| 0.65 | 0.64 | 0.90 | 0.88 |
| 0.70 | 0.50 | 0.89 | 0.87 |
| 0.75 | 0.35 | 0.84 | 0.84 |

| Pair | Mean ELF where the density is least |
| --- | --- |
| H–N | 0.98 |
| Ni–N | 0.25 |
| Ni–Br | 0.17 |

Its maxima above 0.6 that lie over 0.45 Å from every nucleus mark bonding pairs, lone pairs, or the closed outer shell of an anion or a cation. One this close to a heavy atom can lie inside its core. In a void with almost no density the function is unreliable. Those over 0.5 Å beyond the nearest atom's covalent radius aren't listed. This is the highest beside each site.

| Nearest site | ELF | Fractional position | Distance (Å) | Next nearest | Its distance (Å) |
| --- | --- | --- | --- | --- | --- |
| N1 | 0.91 | 0.292 0.850 0.014 | 0.65 | Ni1 | 1.27 |
| Br1 | 0.91 | 0.792 0.125 0.457 | 0.84 | H3 | 2.04 |
| N2 | 0.91 | 0.292 0.150 0.700 | 0.65 | Ni2 | 1.32 |
| Br2 | 0.91 | 0.292 0.400 0.171 | 0.83 | H2 | 2.42 |

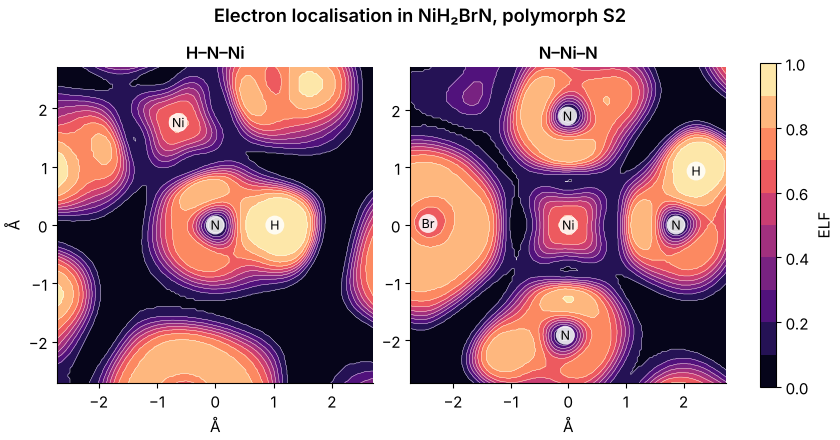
The electron localisation function of the valence electrons in planes through H–N–Ni and N–Ni–N. Atoms within 0.35 Å of a plane are labelled, and values inside their cores mean nothing. Any specks or ragged edges where the density is low are numerical noise.

VASP averages an electron's electrostatic energy in the smooth density over a small sphere round each nucleus. Between atoms of one element, a lower energy tends to bind the core electrons more tightly. It isn't a core level, which also feels exchange and correlation, and the true shape of the atom's own shells inside its sphere. So calculated core levels can split by more or less. These are VASP's values in eV, with the atoms in order of atomic number.

```
 average (electrostatic) potential at core
       1 -35.8998       2 -35.9574       3 -35.9612       4 -35.7964       5 -35.9898
       6 -35.8954       7 -35.9859       8 -35.7990       9-123.8553      10-123.5400
      11-123.8558      12-123.5413      13 -89.6751      14 -89.6767      15 -91.6245
      16 -91.6267      17 -67.9433      18 -68.0505      19 -68.0501      20 -67.9442
```

| Site | Energy at the core (eV) | Below the element's mean (eV) | Madelung potential of the Bader charges (V) | Of the nominal charges (V) |
| --- | --- | --- | --- | --- |
| Ni1 | -89.676 | -0.97 | -10.46 | -26.29 |
| Ni2 | -91.626 | +0.97 | -9.36 | -18.08 |
| H1 | -35.898 | -0.01 | -9.29 | -24.25 |
| H2 | -35.959 | +0.05 | -9.61 | -25.54 |
| H3 | -35.798 | -0.11 | -9.97 | -24.83 |
| H4 | -35.988 | +0.08 | -9.31 | -25.29 |
| Br1 | -67.944 | -0.05 | +5.83 | +11.29 |
| Br2 | -68.050 | +0.05 | +5.42 | +10.40 |
| N1 | -123.856 | +0.16 | +15.52 | +39.72 |
| N2 | -123.541 | -0.16 | +16.86 | +41.67 |

The Madelung potentials are Ewald sums over point charges at the other nuclei. A higher one binds electrons more tightly, but it leaves out the atom's own charge and the shapes of its neighbours, so it need not follow small shifts. Their energy, E = ½ Σ qV, is -3.86 eV per atom with the Bader charges and -22.73 with the nominal ones.

## Thermal expansion and heat capacity of polymorph S2

The phonons here are calculated in the learned interatomic potential that was used for the structure search.

A harmonic crystal doesn't expand. A real one does because its frequencies change with strain, so that straining it can lower the phonons' free energy at the cost of some elastic energy. Two routes are taken. The first expands to first order about the static structure, which gives every direction. The second finds the least of the free energy over several volumes, which also gives the bulk modulus against temperature, but it keeps the static shape of the cell at each volume. Neither includes the change of frequency that the phonons' own amplitudes bring.

### Polymorph S2

The structure (P2_1, 20 atoms) was taken from DFT and relaxed again in the learned potential, since phonons need a structure at rest in the forces that are used. Its volume went from 12.470 to 12.554 Å³ per atom, a change of 0.7%, and the furthest that an atom moved within the cell was 0.096 Å. The conventional cell is then a = 6.175, b = 3.768 and c = 10.915 Å, with α = 90.0°, β = 98.6° and γ = 90.0°.

The force constants come from moving each of the 20 atoms of the primitive cell by ±0.02 Å along three axes, in a supercell of 420 atoms whose shortest repeat is 18.1 Å. On a mesh of 16×10×6 wave vectors, which avoids Γ, the frequencies reach 104.24 THz and average 26.10 THz. The lowest is 0.14 THz, so none is imaginary.

The mesh's modes are spread as follows, per atom of the crystal. Each mode is divided among the elements by their shares of its kinetic energy.

| Frequency (THz) | All | H | N | Ni | Br |
| --- | --- | --- | --- | --- | --- |
| 0.00 to 3.47 | 0.4679 | 0.0078 | 0.0382 | 0.1336 | 0.2884 |
| 3.47 to 6.95 | 0.7419 | 0.0335 | 0.0778 | 0.3236 | 0.3069 |
| 6.95 to 10.42 | 0.1902 | 0.0524 | 0.0629 | 0.0708 | 0.0041 |
| 10.42 to 13.90 | 0.1000 | 0.0126 | 0.0780 | 0.0093 | 0.0002 |
| 13.90 to 17.37 | 0.3000 | 0.1024 | 0.1607 | 0.0366 | 0.0003 |
| 17.37 to 20.85 | 0.2000 | 0.0729 | 0.1044 | 0.0226 | 0.0001 |
| 24.32 to 27.80 | 0.2000 | 0.1832 | 0.0147 | 0.0021 | 0.0000 |
| 27.80 to 31.27 | 0.2000 | 0.1751 | 0.0235 | 0.0014 | 0.0000 |
| 45.17 to 48.65 | 0.2000 | 0.1852 | 0.0148 | 0.0000 | 0.0000 |
| 100.77 to 104.25 | 0.4000 | 0.3750 | 0.0250 | 0.0000 | 0.0000 |

#### Heat capacity and entropy

With x = hν/kT, a mode adds k·x²eˣ/(eˣ − 1)² to the heat capacity, k[x/(eˣ − 1) − ln(1 − e⁻ˣ)] to the entropy, and hν/2 + kT ln(1 − e⁻ˣ) to the free energy. These are averaged over the mesh, and given per atom. The mean square frequency is 1737.91 THz², which corresponds to a Debye temperature of (h/k)·√(5⟨ν²⟩/3) = 2583 K.

| T (K) | Free energy (meV) | Energy (meV) | Entropy (k) | Cv (k) | Cv (J/(g K)) |
| --- | --- | --- | --- | --- | --- |
| 0 | 161.94 | 161.94 | 0.0000 | 0.0000 | 0.0000 |
| 30 | 161.87 | 162.10 | 0.0874 | 0.1952 | 0.0525 |
| 40 | 161.77 | 162.33 | 0.1620 | 0.3316 | 0.0892 |
| 50 | 161.59 | 162.67 | 0.2510 | 0.4695 | 0.1262 |
| 75 | 160.79 | 164.01 | 0.4993 | 0.7594 | 0.2042 |
| 100 | 159.44 | 165.88 | 0.7476 | 0.9653 | 0.2595 |
| 125 | 157.58 | 168.14 | 0.9803 | 1.1198 | 0.3011 |
| 150 | 155.23 | 170.69 | 1.1960 | 1.2470 | 0.3353 |
| 200 | 149.22 | 176.53 | 1.5846 | 1.4570 | 0.3917 |
| 250 | 141.64 | 183.19 | 1.9287 | 1.6280 | 0.4377 |
| 300 | 132.65 | 190.52 | 2.2384 | 1.7689 | 0.4756 |
| 350 | 122.39 | 198.40 | 2.5201 | 1.8853 | 0.5069 |
| 400 | 110.97 | 206.73 | 2.7783 | 1.9821 | 0.5329 |
| 450 | 98.48 | 215.45 | 3.0166 | 2.0631 | 0.5547 |
| 500 | 85.00 | 224.49 | 3.2376 | 2.1316 | 0.5731 |
| 600 | 55.34 | 243.36 | 3.6364 | 2.2413 | 0.6026 |
| 700 | 22.46 | 263.05 | 3.9886 | 2.3267 | 0.6256 |
| 800 | −13.30 | 283.41 | 4.3040 | 2.3969 | 0.6445 |
| 900 | −51.64 | 304.34 | 4.5898 | 2.4570 | 0.6606 |
| 1000 | −92.33 | 325.74 | 4.8515 | 2.5096 | 0.6747 |

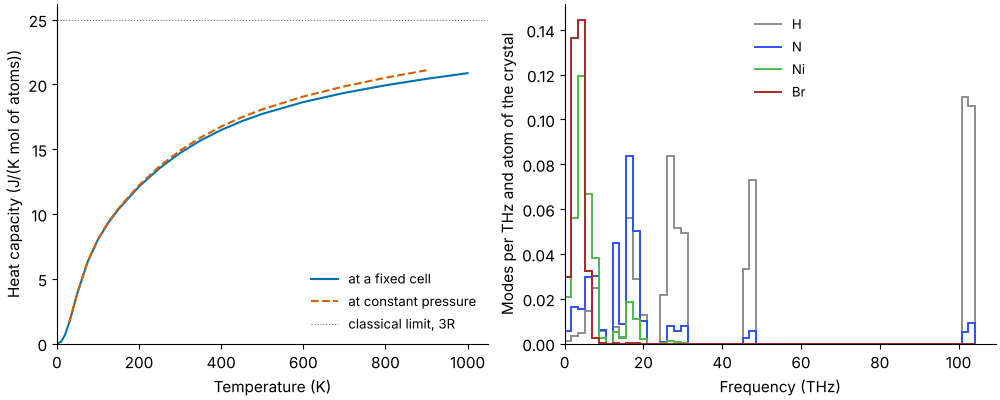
The lattice's heat capacity in S2 (left), and the density of the phonons from which it comes, divided among the elements by their shares of each mode's kinetic energy (right). The curve at constant pressure ends before the strain from warming passes 1.7% in the mean or 3% in one direction.

#### Stiffness

The cell was strained by ±0.6% in each of the six Voigt directions, with shears as engineering strains, and its atoms were relaxed each time. x, y and z are the Cartesian axes in which the conventional cell's unit vectors are a = (−0.002, −1.000, 0.000), b = (1.000, −0.002, 0.000), c = (0.001, 0.150, 0.989). Stresses are in GPa, and positive in tension.

| Strain | xx | yy | zz | yz | xz | xy | Energy (meV/atom) | Largest shift (Å) |
| --- | --- | --- | --- | --- | --- | --- | --- | --- |
| +xx | 0.302 | 0.075 | 0.150 | −0.028 | 0.000 | 0.000 | 0.072 | 0.011 |
| −xx | −0.314 | −0.077 | −0.155 | 0.027 | 0.000 | 0.000 | 0.073 | 0.011 |
| +yy | 0.073 | 0.140 | 0.142 | 0.001 | 0.000 | 0.000 | 0.033 | 0.013 |
| −yy | −0.078 | −0.149 | −0.148 | −0.003 | 0.000 | 0.000 | 0.035 | 0.013 |
| +zz | 0.149 | 0.143 | 0.493 | −0.144 | 0.000 | 0.000 | 0.116 | 0.024 |
| −zz | −0.158 | −0.149 | −0.495 | 0.142 | 0.000 | 0.000 | 0.116 | 0.024 |
| +yz | −0.029 | 0.002 | −0.143 | 0.115 | 0.000 | 0.000 | 0.027 | 0.014 |
| −yz | 0.027 | −0.002 | 0.142 | −0.118 | 0.000 | 0.000 | 0.028 | 0.013 |
| +xz | 0.000 | 0.000 | −0.001 | −0.001 | 0.117 | −0.035 | 0.027 | 0.009 |
| −xz | 0.000 | −0.001 | −0.001 | −0.001 | −0.117 | 0.035 | 0.027 | 0.009 |
| +xy | 0.000 | −0.001 | 0.000 | 0.000 | −0.035 | 0.042 | 0.010 | 0.015 |
| −xy | 0.000 | −0.001 | 0.001 | −0.001 | 0.034 | −0.042 | 0.010 | 0.015 |

Each column of the stiffness is the difference between two such stresses over 0.012. So C₁₁ = (0.302 − (−0.314))/0.012 = 51.3 GPa. Making the matrix symmetric and giving it the relaxed structure's symmetry changes no entry by more than 0.1 GPa.

| C (GPa) | xx | yy | zz | yz | xz | xy |
| --- | --- | --- | --- | --- | --- | --- |
| xx | 51.3 | 12.7 | 25.5 | −4.6 | 0.0 | 0.0 |
| yy | 12.7 | 24.1 | 24.2 | 0.4 | 0.0 | 0.0 |
| zz | 25.5 | 24.2 | 82.4 | −23.8 | 0.0 | 0.0 |
| yz | −4.6 | 0.4 | −23.8 | 19.5 | 0.0 | 0.0 |
| xz | 0.0 | 0.0 | 0.0 | 0.0 | 19.4 | −5.8 |
| xy | 0.0 | 0.0 | 0.0 | 0.0 | −5.8 | 7.1 |

Its least eigenvalue is 4.8 GPa, so it resists every strain. Its inverse is the compliance S, and one over the sum of S's upper left nine entries is the static bulk modulus under even pressure, 21.3 GPa.

#### Grüneisen parameters

The force constants were calculated again in each of the twelve strained cells. A mode with eigenvector e and angular frequency ω then has γᵢ = −⟨e|∂D/∂εᵢ|e⟩/(2ω²) = −∂ln ω/∂εᵢ, where D is the dynamical matrix, and its volume parameter is the mean of γ along x, y and z. The optical modes at Γ are these. Each tensor is given the relaxed structure's symmetry, since a supercell can have less. Modes within 0.005 THz share their mean. No separate long-range electric term is added to the phonons, so the splitting of longitudinal from transverse optical modes is missing at Γ and rough near it.

| Mode | THz | Mostly | γ xx | γ yy | γ zz | γ volume |
| --- | --- | --- | --- | --- | --- | --- |
| 4 | 1.82 | Br 56% | 1.15 | 1.97 | 3.22 | 2.11 |
| 5 | 1.85 | Br 58% | 1.10 | 1.64 | 1.75 | 1.50 |
| 6 | 2.06 | Ni 43% | 0.90 | 0.58 | 1.80 | 1.09 |
| 7 | 2.29 | Br 55% | 0.65 | 0.79 | 1.24 | 0.89 |
| 8 | 2.97 | Br 83% | 1.45 | 0.72 | 1.83 | 1.33 |
| 9 | 3.12 | Br 85% | 1.29 | 0.92 | 0.32 | 0.84 |
| 10 | 3.51 | Br 83% | 0.45 | 0.47 | 0.71 | 0.54 |
| 11 | 3.70 | Br 88% | 0.45 | 0.55 | 2.06 | 1.02 |
| 12 | 3.86 | Br 66% | 0.63 | 0.66 | 0.78 | 0.69 |
| 13 | 4.09 | Br 79% | 1.31 | 0.73 | 1.61 | 1.22 |
| 14 | 4.42 | Ni 70% | 3.63 | 0.83 | 1.06 | 1.84 |
| 15 | 4.46 | Ni 59% | 2.97 | 0.81 | 1.22 | 1.66 |
| 16 | 4.63 | Br 74% | 0.58 | 0.61 | 0.00 | 0.40 |
| 17 | 4.88 | Ni 62% | 0.90 | 0.42 | 1.17 | 0.83 |
| 18 | 4.96 | Ni 47% | −0.23 | 0.35 | 0.56 | 0.23 |
| 19 | 5.05 | Ni 44% | 0.99 | 0.49 | 1.68 | 1.05 |
| 20 | 5.31 | Br 41% | 0.89 | 0.42 | 0.67 | 0.66 |
| 21 | 5.71 | Ni 59% | 0.95 | 0.32 | 0.96 | 0.75 |
| 22 | 5.95 | Ni 55% | 0.81 | 0.67 | 1.00 | 0.83 |
| 23 | 6.44 | Ni 71% | 0.17 | 0.37 | 0.74 | 0.43 |
| 24 | 6.49 | N 39% | 0.03 | 0.48 | 1.74 | 0.75 |
| 25 | 7.49 | Ni 37% | 0.24 | 0.24 | 1.50 | 0.66 |
| 26 | 8.15 | Ni 74% | 0.11 | 0.28 | 0.57 | 0.32 |
| 27 | 8.68 | H 35% | 0.48 | 0.45 | 1.73 | 0.88 |
| 28 | 8.77 | N 51% | 0.04 | 0.54 | 1.87 | 0.82 |
| 29 | 13.66 | N 78% | 0.35 | 0.36 | 0.90 | 0.53 |
| 30 | 13.87 | N 79% | 0.56 | 0.34 | 0.62 | 0.50 |
| 31 | 15.40 | N 61% | 0.23 | 0.35 | 0.94 | 0.51 |
| 32 | 16.44 | N 56% | 0.39 | 0.28 | 0.57 | 0.41 |
| 33 | 16.65 | H 57% | −0.01 | 0.33 | 1.14 | 0.49 |
| 34 | 16.94 | N 66% | −0.01 | 0.31 | 0.94 | 0.41 |
| 35 | 17.04 | N 68% | 0.00 | 0.36 | 1.06 | 0.47 |
| 36 | 17.17 | H 64% | −0.14 | 0.12 | 0.68 | 0.22 |
| 37 | 17.55 | N 50% | −0.04 | 0.22 | 0.82 | 0.33 |
| 38 | 18.29 | N 65% | 0.11 | 0.25 | 0.87 | 0.41 |
| 39 | 18.53 | N 51% | 0.07 | 0.24 | 0.67 | 0.33 |
| 40 | 19.88 | H 51% | 0.04 | 0.20 | 0.58 | 0.28 |
| 41 | 26.47 | H 92% | −0.06 | −0.02 | 0.02 | −0.02 |
| 42 | 26.49 | H 96% | −0.11 | 0.05 | 0.20 | 0.05 |
| 43 | 27.50 | H 83% | −0.09 | 0.07 | 0.15 | 0.04 |
| 44 | 27.78 | H 87% | −0.13 | 0.15 | 0.25 | 0.09 |
| 45 | 28.69 | H 94% | −0.10 | 0.03 | 0.12 | 0.02 |
| 46 | 28.95 | H 91% | −0.09 | 0.03 | 0.16 | 0.03 |
| 47 | 29.99 | H 87% | 0.09 | 0.02 | −0.14 | −0.01 |
| 48 | 30.05 | H 85% | 0.08 | 0.01 | −0.12 | −0.01 |
| 49 | 46.78 | H 93% | 0.02 | −0.01 | −0.07 | −0.02 |
| 50 | 46.80 | H 93% | 0.02 | 0.01 | −0.03 | 0.00 |
| 51 | 47.09 | H 92% | 0.03 | 0.00 | 0.03 | 0.02 |
| 52 | 47.30 | H 93% | −0.01 | 0.00 | 0.08 | 0.03 |
| 53 | 101.85 | H 95% | 0.02 | −0.01 | −0.05 | −0.01 |
| 54 | 101.86 | H 95% | 0.03 | −0.01 | −0.08 | −0.02 |
| 55 | 101.89 | H 95% | 0.02 | −0.01 | −0.05 | −0.01 |
| 56 | 101.95 | H 96% | 0.01 | −0.01 | −0.02 | 0.00 |
| 57 | 104.13 | H 92% | 0.01 | 0.00 | −0.01 | 0.00 |
| 58 | 104.16 | H 92% | 0.01 | 0.00 | 0.00 | 0.00 |
| 59 | 104.20 | H 92% | 0.03 | 0.01 | −0.01 | 0.01 |
| 60 | 104.20 | H 92% | 0.03 | 0.01 | −0.01 | 0.01 |

Over the whole mesh, with the branches numbered by frequency at each wave vector:

| Branch | Range (THz) | Mean γ | Its standard deviation | Heat capacity at 300 K (k) | Mostly |
| --- | --- | --- | --- | --- | --- |
| 1 | 0.14 to 2.37 | 1.56 | 0.75 | 0.995 | Br 53% |
| 2 | 0.26 to 2.42 | 1.15 | 0.68 | 0.994 | Br 52% |
| 3 | 0.39 to 2.74 | 1.26 | 0.77 | 0.992 | Br 52% |
| 4 | 1.21 to 2.81 | 1.19 | 0.59 | 0.990 | Br 55% |
| 5 | 1.60 to 2.89 | 1.11 | 0.38 | 0.988 | Br 54% |
| 6 | 2.10 to 3.18 | 0.87 | 0.17 | 0.985 | Br 56% |
| 7 | 2.31 to 3.32 | 1.18 | 0.15 | 0.982 | Br 68% |
| 8 | 2.68 to 3.41 | 1.06 | 0.16 | 0.979 | Br 79% |
| 9 | 3.06 to 3.54 | 1.08 | 0.18 | 0.977 | Br 81% |
| 10 | 3.09 to 3.64 | 0.98 | 0.25 | 0.975 | Br 77% |
| 11 | 3.40 to 3.98 | 0.85 | 0.10 | 0.971 | Br 74% |
| 12 | 3.67 to 4.02 | 0.80 | 0.15 | 0.969 | Br 71% |
| 13 | 3.90 to 4.23 | 0.89 | 0.20 | 0.965 | Br 63% |
| 14 | 4.20 to 4.54 | 0.96 | 0.33 | 0.961 | Br 51% |
| 15 | 4.37 to 4.68 | 1.41 | 0.25 | 0.958 | Ni 51% |
| 16 | 4.38 to 4.75 | 1.22 | 0.32 | 0.956 | Br 50% |
| 17 | 4.80 to 5.03 | 0.88 | 0.16 | 0.950 | Ni 62% |
| 18 | 4.84 to 5.12 | 0.76 | 0.25 | 0.949 | Ni 57% |
| 19 | 5.01 to 5.21 | 0.75 | 0.21 | 0.946 | Ni 56% |
| 20 | 5.15 to 5.44 | 0.81 | 0.16 | 0.943 | Ni 60% |
| 21 | 5.35 to 5.84 | 0.78 | 0.06 | 0.936 | Ni 53% |
| 22 | 5.58 to 6.09 | 0.76 | 0.05 | 0.931 | Ni 51% |
| 23 | 6.39 to 6.72 | 0.62 | 0.10 | 0.914 | Ni 45% |
| 24 | 6.47 to 6.75 | 0.77 | 0.10 | 0.912 | N 41% |
| 25 | 6.84 to 7.53 | 0.63 | 0.07 | 0.897 | Ni 39% |
| 26 | 7.00 to 8.14 | 0.37 | 0.06 | 0.885 | Ni 74% |
| 27 | 8.45 to 8.70 | 0.90 | 0.03 | 0.856 | N 41% |
| 28 | 8.46 to 8.77 | 0.89 | 0.03 | 0.856 | N 42% |
| 29 | 13.64 to 13.81 | 0.54 | 0.00 | 0.679 | N 77% |
| 30 | 13.82 to 13.89 | 0.52 | 0.01 | 0.674 | N 79% |
| 31 | 15.41 to 15.97 | 0.48 | 0.02 | 0.607 | N 63% |
| 32 | 16.05 to 16.44 | 0.42 | 0.01 | 0.585 | N 59% |
| 33 | 16.62 to 16.79 | 0.39 | 0.05 | 0.570 | H 59% |
| 34 | 16.73 to 16.99 | 0.37 | 0.03 | 0.564 | N 52% |
| 35 | 16.95 to 17.22 | 0.43 | 0.01 | 0.557 | N 62% |
| 36 | 17.15 to 17.35 | 0.36 | 0.06 | 0.549 | N 48% |
| 37 | 17.54 to 18.24 | 0.41 | 0.03 | 0.530 | N 61% |
| 38 | 18.29 to 18.37 | 0.40 | 0.01 | 0.512 | N 66% |
| 39 | 18.55 to 18.99 | 0.30 | 0.02 | 0.493 | N 44% |
| 40 | 18.99 to 19.90 | 0.30 | 0.01 | 0.470 | H 52% |
| 41 | 25.86 to 26.45 | −0.04 | 0.02 | 0.276 | H 94% |
| 42 | 25.87 to 26.53 | −0.02 | 0.03 | 0.274 | H 96% |
| 43 | 27.03 to 27.54 | 0.01 | 0.02 | 0.249 | H 87% |
| 44 | 27.10 to 27.78 | 0.04 | 0.03 | 0.245 | H 90% |
| 45 | 28.51 to 28.85 | 0.02 | 0.01 | 0.220 | H 90% |
| 46 | 28.66 to 28.98 | 0.03 | 0.00 | 0.215 | H 88% |
| 47 | 29.99 to 30.50 | 0.01 | 0.01 | 0.188 | H 86% |
| 48 | 30.04 to 30.52 | 0.01 | 0.01 | 0.187 | H 85% |
| 49 | 46.74 to 46.95 | −0.01 | 0.01 | 0.031 | H 93% |
| 50 | 46.81 to 46.98 | 0.00 | 0.01 | 0.031 | H 93% |
| 51 | 47.06 to 47.21 | 0.03 | 0.01 | 0.030 | H 92% |
| 52 | 47.23 to 47.39 | 0.03 | 0.00 | 0.030 | H 93% |
| 53 | 101.85 to 101.89 | −0.01 | 0.00 | 0.000 | H 96% |
| 54 | 101.86 to 101.90 | −0.02 | 0.00 | 0.000 | H 95% |
| 55 | 101.89 to 101.94 | −0.01 | 0.00 | 0.000 | H 96% |
| 56 | 101.93 to 101.95 | −0.01 | 0.00 | 0.000 | H 96% |
| 57 | 104.13 to 104.16 | 0.00 | 0.00 | 0.000 | H 92% |
| 58 | 104.16 to 104.16 | 0.00 | 0.00 | 0.000 | H 92% |
| 59 | 104.20 to 104.23 | 0.01 | 0.00 | 0.000 | H 92% |
| 60 | 104.20 to 104.24 | 0.01 | 0.00 | 0.000 | H 92% |

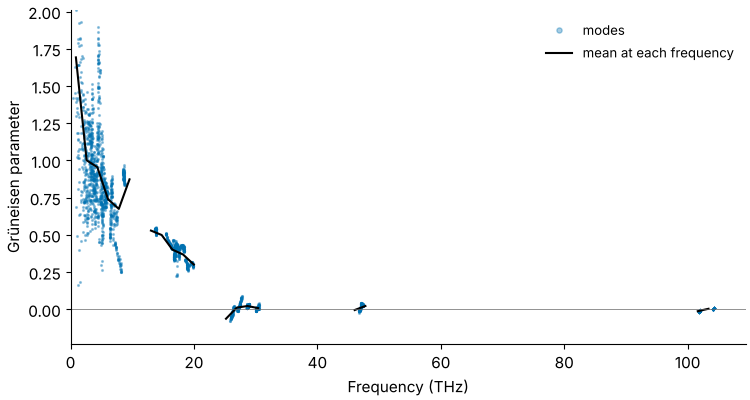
The volume Grüneisen parameters of 2,500 modes of S2 picked at random from the mesh, of which 20 lie outside the plot. A positive one softens as the crystal swells. Modes with a negative one hold 1.9% of the heat capacity at 300 K.

#### Expansion to first order

Warming at a fixed cell builds up a thermal pressure, positive in compression, whose slope with temperature is Σ c·γᵢ/V over the modes, where c is a mode's heat capacity. Letting the cell yield turns that into α = S·Σ c·γ/V. At 300 K, Cv = 1.7689 k per atom and V = 12.554 Å³ per atom, so Cv/V = 1.9454 MPa/K.

| Direction | γ, weighted by heat capacity | Thermal pressure's slope (MPa/K) | α (10⁻⁶/K) |
| --- | --- | --- | --- |
| xx | 0.844 | 1.641 | 21.02 |
| yy | 0.590 | 1.148 | 27.28 |
| zz | 0.959 | 1.866 | 9.20 |
| yz | −0.120 | −0.233 | 3.72 |
| xz | 0.000 | 0.000 | 0.00 |
| xy | 0.000 | −0.001 | 0.02 |

The first three add up to a volume coefficient of 57.5×10⁻⁶/K, and the shears are engineering strains. The tensor's principal values are 9.0, 21.0, 27.5×10⁻⁶/K. Zero-point motion alone swells the static cell by 0.77% in volume. The heat capacity at constant pressure adds T·V·α·C·α, which is 0.0224 k per atom at 300 K.

| T (K) | γ = αBV/Cv | α along a (10⁻⁶/K) | along b | along c | α volume | Volume over the static one (%) | Cp (J/(K mol of atoms)) |
| --- | --- | --- | --- | --- | --- | --- | --- |
| 30 | 1.438 | 12.31 | 4.01 | −1.19 | 14.50 | 0.786 | 1.624 |
| 40 | 1.205 | 15.13 | 7.00 | −0.68 | 20.64 | 0.804 | 2.760 |
| 50 | 1.079 | 17.43 | 9.90 | −0.27 | 26.18 | 0.827 | 3.910 |
| 75 | 0.930 | 21.40 | 15.16 | 0.77 | 36.48 | 0.907 | 6.332 |
| 100 | 0.859 | 23.63 | 18.00 | 1.97 | 42.81 | 1.007 | 8.059 |
| 125 | 0.811 | 24.92 | 19.52 | 3.24 | 46.92 | 1.119 | 9.360 |
| 150 | 0.773 | 25.71 | 20.34 | 4.50 | 49.80 | 1.240 | 10.435 |
| 200 | 0.712 | 26.59 | 20.99 | 6.82 | 53.59 | 1.499 | 12.220 |
| 250 | 0.665 | 27.03 | 21.10 | 8.70 | 55.94 | 1.774 | 13.681 |
| 300 | 0.629 | 27.28 | 21.02 | 10.16 | 57.49 | 2.058 | 14.893 |
| 350 | 0.601 | 27.42 | 20.89 | 11.28 | 58.56 | 2.348 | 15.902 |
| 400 | 0.579 | 27.50 | 20.76 | 12.14 | 59.31 | 2.643 | 16.747 |
| 450 | 0.562 | 27.56 | 20.64 | 12.80 | 59.87 | 2.941 | 17.461 |
| 500 | 0.548 | 27.60 | 20.54 | 13.32 | 60.29 | 3.241 | 18.070 |
| 600 | 0.526 | 27.64 | 20.39 | 14.06 | 60.86 | 3.847 | 19.062 |
| 700 | 0.509 | 27.66 | 20.29 | 14.54 | 61.22 | 4.458 | 19.851 |
| 800 | 0.496 | 27.68 | 20.22 | 14.87 | 61.47 | 5.071 | 20.513 |
| 900 | 0.486 | 27.68 | 20.17 | 15.10 | 61.64 | 5.687 | 21.090 |

Under 30 K the mesh is too coarse for the few modes that count. By 1000 K the strain from warming has passed 1.7% in the mean or 3% in one direction, and a theory of first order gives no value.

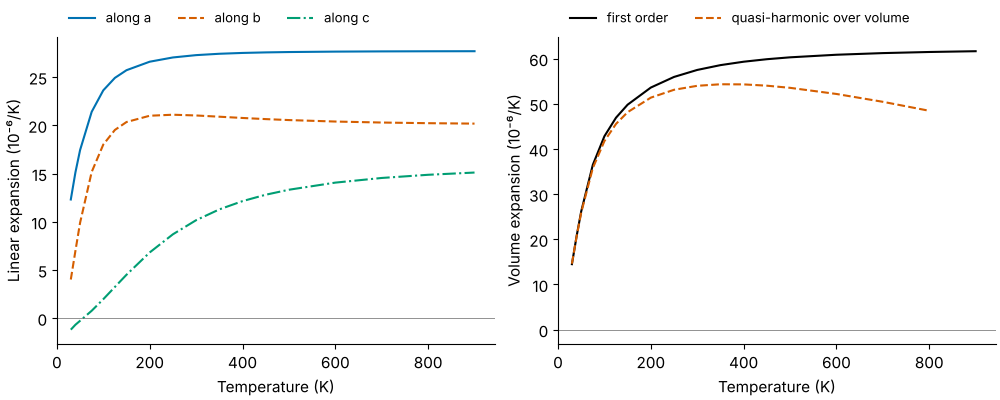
The coefficients of thermal expansion of S2, along the conventional cell's axes to first order (left) and of its volume (right). The first-order curves end before the strain from warming passes 1.7% in the mean or 3% in one direction. The quasi-harmonic curve ends where its least free energy leaves the volumes in the fit, or at 1,000 K.

#### The quasi-harmonic approximation over volume

At each of these volumes the cell's shape and the atoms were relaxed in the static potential, and the phonons were calculated again. Energies are in meV per atom, the static one being measured from the static minimum.

| Change (%) | Volume (Å³/atom) | Static energy | Static pressure (GPa) | Lowest mode (THz) | Mean (THz) | Phonons' free energy at 0 K | 300 K | 600 K | 900 K | In the fit |
| --- | --- | --- | --- | --- | --- | --- | --- | --- | --- | --- |
| −3.5 | 12.114 | 1.17 | 0.908 | 0.19 | 26.190 | 162.47 | 134.00 | 57.86 | −47.92 | yes |
| −2.0 | 12.303 | 0.36 | 0.477 | 0.17 | 26.151 | 162.23 | 133.39 | 56.72 | −49.60 | yes |
| −1.0 | 12.428 | 0.09 | 0.225 | 0.16 | 26.127 | 162.08 | 133.01 | 56.01 | −50.65 | yes |
| 0.0 | 12.554 | 0.00 | 0.000 | 0.14 | 26.105 | 161.94 | 132.65 | 55.34 | −51.64 | yes |
| 1.0 | 12.679 | 0.08 | −0.202 | 0.13 | 26.085 | 161.82 | 132.32 | 54.72 | −52.56 | yes |
| 2.0 | 12.805 | 0.31 | −0.380 | 0.11 | 26.068 | 161.71 | 132.01 | 54.14 | −53.41 | yes |
| 3.5 | 12.993 | 0.89 | −0.608 | 0.09 | 26.044 | 161.56 | 131.60 | 53.37 | −54.54 | yes |
| 5.0 | 13.181 | 1.72 | −0.794 | 0.07 | 26.022 | 161.43 | 131.20 | 52.62 | −55.67 | yes |
| 7.0 | 13.432 | 3.12 | −0.982 | 0.04 | 25.999 | 161.28 | 130.76 | 51.79 | −56.89 | no |
| 9.5 | 13.746 | 5.21 | −1.140 | 0.16i | 25.975 | 161.14 | 130.34 | 51.01 | −58.04 | no |

Modes that are imaginary or under 0.1 THz are left out of the sums, and take their entropy with them. So the fit uses the longest run of volumes round the static one in which a real lowest mode keeps a third of its frequency, the share that is left out changes by under 0.05%, the cell relaxed, and the results lie on smooth curves.

The static energy is fitted by a third-order Birch–Murnaghan curve, which gives the calculated pressures within 0.01 GPa, and the phonons' free energy by a parabola, which misses it at 300 K by at most 0.017 meV per atom. Their sum F is least at the equilibrium volume. There B = V·∂²F/∂V², α = (∂s/∂V)/B with s the entropy, and Cp = Cv + T·V·B·α².

| T (K) | Volume (Å³/atom) | B (GPa) | α volume (10⁻⁶/K) | The same to first order | Cp (J/(K mol of atoms)) |
| --- | --- | --- | --- | --- | --- |
| 0 | 12.6491 | 21.0 | 0.0 | 0.0 | 0.000 |
| 50 | 12.6563 | 20.9 | 25.9 | 26.2 | 3.942 |
| 75 | 12.6664 | 20.8 | 35.8 | 36.5 | 6.362 |
| 100 | 12.6787 | 20.7 | 41.7 | 42.8 | 8.084 |
| 125 | 12.6926 | 20.6 | 45.5 | 46.9 | 9.380 |
| 150 | 12.7075 | 20.5 | 48.1 | 49.8 | 10.449 |
| 200 | 12.7393 | 20.3 | 51.4 | 53.6 | 12.222 |
| 250 | 12.7726 | 20.2 | 53.1 | 55.9 | 13.669 |
| 300 | 12.8068 | 20.0 | 54.0 | 57.5 | 14.864 |
| 350 | 12.8417 | 19.8 | 54.3 | 58.6 | 15.855 |
| 400 | 12.8767 | 19.7 | 54.3 | 59.3 | 16.679 |
| 450 | 12.9113 | 19.6 | 54.0 | 59.9 | 17.370 |
| 500 | 12.9463 | 19.5 | 53.5 | 60.3 | 17.956 |
| 600 | 13.0148 | 19.3 | 52.2 | 60.9 | 18.896 |
| 700 | 13.0818 | 19.3 | 50.4 | 61.2 | 19.626 |
| 800 | 13.1466 | 19.3 | 48.5 | 61.5 | 20.225 |

By 900 K the least free energy has left the volumes in the fit, and no value is given.

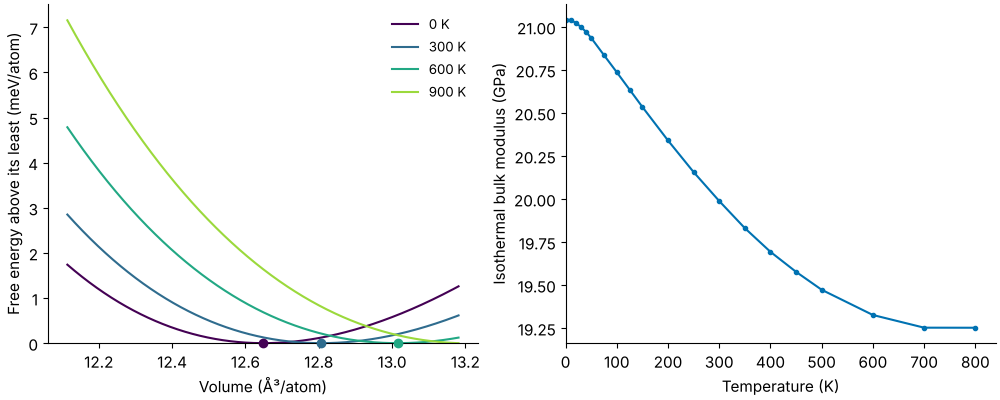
The fitted quasi-harmonic free energy of S2 against volume, each curve measured from its own lowest value, with a dot on each minimum that lies inside the range (left). The bulk modulus is the curvature at the minimum (right).

#### Error bars

The first-order calculation was repeated with a supercell of 200 atoms, a mesh of 12×8×4 and strains of ±1.0%. Its lowest mode is 0.22 THz. At 300 K the two runs give the following.

| Run | α along a (10⁻⁶/K) | along b | along c | α volume | γ = αBV/Cv | Static B (GPa) | Cp (J/(K mol of atoms)) | Entropy (J/(K mol of atoms)) |
| --- | --- | --- | --- | --- | --- | --- | --- | --- |
| Main | 27.28 | 21.02 | 10.16 | 57.49 | 0.63 | 21.29 | 14.89 | 18.61 |
| Repeated | 27.67 | 20.97 | 10.73 | 58.32 | 0.64 | 21.39 | 14.90 | 18.62 |

The fit over volume was repeated without an outer volume.

| Fit | B (GPa) | α volume (10⁻⁶/K) |
| --- | --- | --- |
| All volumes | 19.99 | 53.98 |
| Without the smallest | 19.87 | 54.29 |
| Without the largest | 20.39 | 52.07 |

| Value | Source | Arithmetic | Change |
| --- | --- | --- | --- |
| Volume expansion, first order (10⁻⁶/K) | supercell, mesh and strain | 58.32 − 57.49 | 0.83 |
| Volume expansion, first order (10⁻⁶/K) | the two theories | 53.98 − 57.49 | −3.51 |
| Volume expansion, quasi-harmonic over volume (10⁻⁶/K) | the two theories | 57.49 − 53.98 | 3.51 |
| Volume expansion, quasi-harmonic over volume (10⁻⁶/K) | the fit's range | 52.07 − 53.98 | −1.91 |
| Grüneisen parameter, αBV/Cv | supercell, mesh and strain | 0.64 − 0.63 | 0.01 |
| Grüneisen parameter, αBV/Cv | the two theories | −3.51 × 0.0109, which is BV/Cv in 10⁶ K | −0.04 |
| Cp (J/(K mol of atoms)) | supercell, mesh and strain | 14.90 − 14.89 | 0.01 |
| Cp (J/(K mol of atoms)) | the expansion's bar | 2 × 3.61/57.49 × 0.19, which is Cp − Cv | 0.02 |
| Vibrational entropy (J/(K mol of atoms)) | supercell, mesh and strain | 18.62 − 18.61 | 0.01 |
| Static bulk modulus (GPa) | supercell, mesh and strain | 21.39 − 21.29 | 0.10 |
| Bulk modulus, quasi-harmonic over volume (GPa) | the fit's range | 20.39 − 19.99 | 0.40 |

A value's bar is the root of the sum of the squares of its changes, and at least one in the last place that is printed.

### The polymorph's values

| At 300 K | Value | Error bar | The bar covers |
| --- | --- | --- | --- |
| Volume expansion, first order (10⁻⁶/K) | 57.5 | ±3.6 | supercell, mesh and strain; the two theories |
| Volume expansion, quasi-harmonic over volume (10⁻⁶/K) | 54.0 | ±4.0 | the two theories; the fit's range |
| Grüneisen parameter, αBV/Cv | 0.63 | ±0.04 | supercell, mesh and strain; the two theories |
| Cp (J/(K mol of atoms)) | 14.89 | ±0.02 | supercell, mesh and strain; the expansion's bar |
| Vibrational entropy (J/(K mol of atoms)) | 18.61 | ±0.01 | supercell, mesh and strain |
| Static bulk modulus (GPa) | 21.3 | ±0.1 | supercell, mesh and strain |
| Bulk modulus, quasi-harmonic over volume (GPa) | 20.0 | ±0.4 | the fit's range |
| Cp (J/(g K)) | 0.482 | ±0.001 | supercell, mesh and strain; the expansion's bar |
| Debye temperature of the hot limit, from the mean square frequency (K) | 2583 | not calculated | nothing |

The linear expansion of S2 at 300 K, to first order and in 10⁻⁶/K, is:

| Run | Along a | Along b | Along c | Least principal value | Middle | Greatest |
| --- | --- | --- | --- | --- | --- | --- |
| Main | 27.3 | 21.0 | 10.2 | 9.0 | 21.0 | 27.5 |
| Repeated with other settings | 27.7 | 21.0 | 10.7 | 9.4 | 21.0 | 27.9 |

As a test, six supercells were drawn from the harmonic phonons' own distribution of displacements, with zero-point motion. This is the rms force that the harmonic constants miss in them, as a share of the whole, at the first of 100, 300 and 600 K where it passes 40%. A large share need not shift an element's mean frequency much.

| T (K) | All atoms of S2 | H | N | Ni | Br |
| --- | --- | --- | --- | --- | --- |
| 100 | 40% | 40% | 41% | 19% | 22% |
| 300 | 44% | 45% | 45% | 24% | 33% |

No bar covers anharmonicity beyond the quasi-harmonic level or the functional's error. The potential has no spins, so magnetic order, its heat capacity and its coupling to the lattice are left out. In S2 44% of the rms force at 300 K isn't harmonic, so its values at that temperature and above are rough. For N in S2 41% of the rms force isn't harmonic at 100 K, so that element's motion is rough from there. No separate long-range electric term is added to the phonons, so the splitting of longitudinal from transverse optical modes is missing at Γ and rough near it. Values above room temperature assume that the phase survives.

## Thermal conductivity of the lattice of polymorph S2

The phonons here are calculated in the learned interatomic potential that was used for the structure search.

Phonons carry heat in two ways. Each mode travels as a particle until it is scattered, which gives κ = Σ c·v·v·τ/V from its heat capacity c, group velocity v and lifetime τ. Where branches lie closer together than their widths, heat also passes between them like a wave. That second part, the coherence, comes from the terms of the Green–Kubo formula that join two different branches at one wave vector, each weighted by a Lorentzian of their difference in frequency with the sum of their widths. It is negligible in simple crystals, but its share grows with temperature, and it can dominate in large or soft cells. Both need the modes' widths, and so the cubic part of the energy.

### Polymorph S2

The structure (20 atoms in the primitive cell) is at rest in the potential, and its harmonic constants come from a supercell of 420 atoms.

#### How anharmonic it is

Six supercells were drawn at each temperature from the harmonic phonons' own distribution of displacements, with zero-point motion and without modes under 0.3 THz. The measure is the rms of the force that the harmonic constants miss, over the rms of the whole force. Perturbation theory is taken here to be rough where that passes 0.4.

| T (K) | All atoms | H | N | Ni | Br |
| --- | --- | --- | --- | --- | --- |
| 100 | 0.397 | 0.400 | 0.406 | 0.186 | 0.224 |
| 300 | 0.441 | 0.451 | 0.446 | 0.242 | 0.326 |
| 600 | 0.546 | 0.580 | 0.539 | 0.343 | 0.463 |

#### Third-order force constants

Each atom of the primitive cell was moved by ±0.03 Å along each axis, together with each atom within 5.05 Å of it, in a supercell of 120 atoms. That took 30,672 supercells. From the force F on a third atom, Φ = −[F(+,+) − F(+,−) − F(−,+) + F(−,−)]/(4h²), where h is the step. The constants were kept for the 19,016 ordered sets of three atoms, the first in the primitive cell, that all lie within that range of one another. They should not depend on the order of the three, and averaging over the orders changed them by 0.35%. They should also sum to zero over any one atom, since moving the whole crystal costs nothing. The cut-off breaks that rule slightly, and restoring it changed them by 0.19%.

#### Widths

A mode decays into two others, or merges with one, at a rate given by the golden rule, and its width is that rate over 2π. The sum runs over a mesh of 336 wave vectors, of which 105 are distinct, with tetrahedra for the conservation of energy. Natural isotopes add a width that doesn't depend on temperature. Widths here are full widths in THz, and a lifetime is τ = 1/(2π × width). These are the optical modes at Γ. The rule fails for a mode that is wider than its frequency, and overstates the isotopes' width in a flat branch. No separate long-range electric term is added to the phonons, so the splitting of longitudinal from transverse optical modes is missing at Γ and rough near it.

| Mode | THz | Width at 100 K | 300 K | 600 K | From isotopes | Lifetime at 300 K (ps) |
| --- | --- | --- | --- | --- | --- | --- |
| 4 | 1.82 | 0.0098 | 0.0363 | 0.0745 | 0.0002 | 4.37 |
| 5 | 1.85 | 0.0118 | 0.0428 | 0.0876 | 0.0002 | 3.71 |
| 6 | 2.06 | 0.0100 | 0.0378 | 0.0779 | 0.0001 | 4.19 |
| 7 | 2.29 | 0.0096 | 0.0369 | 0.0763 | 0.0003 | 4.28 |
| 8 | 2.97 | 0.0157 | 0.0567 | 0.1160 | 0.0007 | 2.77 |
| 9 | 3.12 | 0.0125 | 0.0432 | 0.0877 | 0.0017 | 3.55 |
| 10 | 3.51 | 0.0132 | 0.0479 | 0.0983 | 0.0008 | 3.27 |
| 11 | 3.70 | 0.0127 | 0.0441 | 0.0900 | 0.0014 | 3.49 |
| 12 | 3.86 | 0.0102 | 0.0352 | 0.0715 | 0.0016 | 4.32 |
| 13 | 4.09 | 0.0172 | 0.0525 | 0.1057 | 0.0017 | 2.94 |
| 14 | 4.42 | 0.0193 | 0.0614 | 0.1241 | 0.0080 | 2.29 |
| 15 | 4.46 | 0.0146 | 0.0467 | 0.0951 | 0.0108 | 2.77 |
| 16 | 4.63 | 0.0145 | 0.0490 | 0.0996 | 0.0020 | 3.13 |
| 17 | 4.88 | 0.0354 | 0.1138 | 0.2298 | 0.0056 | 1.33 |
| 18 | 4.96 | 0.0200 | 0.0677 | 0.1379 | 0.0047 | 2.20 |
| 19 | 5.05 | 0.0239 | 0.0771 | 0.1556 | 0.0014 | 2.03 |
| 20 | 5.31 | 0.0293 | 0.1046 | 0.2173 | 0.0017 | 1.50 |
| 21 | 5.71 | 0.0386 | 0.1070 | 0.2124 | 0.0046 | 1.43 |
| 22 | 5.95 | 0.0505 | 0.1406 | 0.2793 | 0.0037 | 1.10 |
| 23 | 6.44 | 0.0363 | 0.1068 | 0.2149 | 0.0281 | 1.18 |
| 24 | 6.49 | 0.0568 | 0.1696 | 0.3418 | 0.0028 | 0.923 |
| 25 | 7.49 | 0.0474 | 0.1281 | 0.2544 | 0.0075 | 1.17 |
| 26 | 8.15 | 0.0565 | 0.1474 | 0.2935 | 0.0016 | 1.07 |
| 27 | 8.68 | 0.0762 | 0.2280 | 0.4890 | 0.0262 | 0.626 |
| 28 | 8.77 | 0.0376 | 0.1404 | 0.3050 | 0.0000 | 1.13 |
| 29 | 13.66 | 0.2503 | 0.5218 | 1.0022 | 0.0138 | 0.297 |
| 30 | 13.87 | 0.0601 | 0.1445 | 0.2848 | 0.0161 | 0.991 |
| 31 | 15.40 | 0.0376 | 0.0979 | 0.1944 | 0.0000 | 1.62 |
| 32 | 16.44 | 0.0528 | 0.1133 | 0.2170 | 0.0000 | 1.41 |
| 33 | 16.65 | 0.0275 | 0.0760 | 0.1630 | 0.0224 | 1.62 |
| 34 | 16.94 | 0.0827 | 0.1548 | 0.2914 | 0.0050 | 0.996 |
| 35 | 17.04 | 0.0919 | 0.1729 | 0.3354 | 0.0071 | 0.884 |
| 36 | 17.17 | 0.0635 | 0.1141 | 0.2112 | 0.0120 | 1.26 |
| 37 | 17.55 | 0.0145 | 0.1003 | 0.2489 | 0.0116 | 1.42 |
| 38 | 18.29 | 0.0433 | 0.0953 | 0.1987 | 0.1535 | 0.640 |
| 39 | 18.53 | 0.0208 | 0.0732 | 0.1948 | 0.0010 | 2.15 |
| 40 | 19.88 | 0.0353 | 0.0943 | 0.2064 | 0.0323 | 1.26 |
| 41 | 26.47 | 0.0469 | 0.0850 | 0.1568 | 0.0620 | 1.08 |
| 42 | 26.49 | 0.0135 | 0.0361 | 0.0730 | 0.0478 | 1.90 |
| 43 | 27.50 | 0.1693 | 0.2606 | 0.4571 | 0.0660 | 0.487 |
| 44 | 27.78 | 0.0150 | 0.0494 | 0.1101 | 0.0000 | 3.22 |
| 45 | 28.69 | 0.0198 | 0.0514 | 0.1016 | 0.2011 | 0.630 |
| 46 | 28.95 | 0.0200 | 0.0537 | 0.1093 | 0.1579 | 0.752 |
| 47 | 29.99 | 0.0336 | 0.0718 | 0.1479 | 0.0248 | 1.65 |
| 48 | 30.05 | 0.0298 | 0.0857 | 0.2434 | 0.1015 | 0.850 |
| 49 | 46.78 | 0.0769 | 0.0832 | 0.1117 | 0.2562 | 0.469 |
| 50 | 46.80 | 0.0487 | 0.0531 | 0.0717 | 0.7991 | 0.187 |
| 51 | 47.09 | 0.3772 | 0.4057 | 0.5416 | 0.7632 | 0.136 |
| 52 | 47.30 | 0.1630 | 0.1760 | 0.2356 | 0.3034 | 0.332 |
| 53 | 101.85 | 0.0055 | 0.0252 | 0.0557 | the rule fails | none |
| 54 | 101.86 | 0.0080 | 0.0364 | 0.0802 | the rule fails | none |
| 55 | 101.89 | 0.0076 | 0.0345 | 0.0761 | the rule fails | none |
| 56 | 101.95 | 0.0033 | 0.0147 | 0.0322 | the rule fails | none |
| 57 | 104.13 | 0.0116 | 0.0255 | 0.0468 | the rule fails | none |
| 58 | 104.16 | 0.0132 | 0.0289 | 0.0531 | the rule fails | none |
| 59 | 104.20 | 0.0229 | 0.0496 | 0.0909 | the rule fails | none |
| 60 | 104.20 | 0.0206 | 0.0446 | 0.0817 | the rule fails | none |

Over the whole mesh at 300 K, with the branches numbered by frequency and the means weighted by heat capacity:

| Branch | Mean THz | Heat capacity (kJ/(m³ K)) | Mean speed (km/s) | Mean width (THz) | Particle conductivity (mW/(m K)) |
| --- | --- | --- | --- | --- | --- |
| 1 | 1.39 | 54.6 | 1.587 | 0.0198 | 527.9 |
| 2 | 1.63 | 54.5 | 1.561 | 0.0211 | 574.9 |
| 3 | 1.89 | 54.4 | 1.501 | 0.0243 | 512.6 |
| 4 | 2.14 | 54.4 | 1.332 | 0.0291 | 218.7 |
| 5 | 2.39 | 54.3 | 1.287 | 0.0299 | 233.5 |
| 6 | 2.67 | 54.2 | 0.988 | 0.0345 | 101.8 |
| 7 | 2.91 | 54.0 | 0.856 | 0.0458 | 55.3 |
| 8 | 3.17 | 53.8 | 0.732 | 0.0449 | 65.3 |
| 9 | 3.34 | 53.7 | 0.598 | 0.0467 | 30.7 |
| 10 | 3.46 | 53.6 | 0.658 | 0.0472 | 47.9 |
| 11 | 3.70 | 53.4 | 0.715 | 0.0463 | 37.5 |
| 12 | 3.84 | 53.3 | 0.419 | 0.0472 | 18.3 |
| 13 | 4.10 | 53.1 | 0.410 | 0.0533 | 12.1 |
| 14 | 4.35 | 52.8 | 0.297 | 0.0575 | 6.0 |
| 15 | 4.50 | 52.7 | 0.401 | 0.0601 | 11.1 |
| 16 | 4.59 | 52.6 | 0.418 | 0.0597 | 10.7 |
| 17 | 4.90 | 52.3 | 0.268 | 0.0732 | 3.6 |
| 18 | 4.99 | 52.2 | 0.381 | 0.0758 | 6.2 |
| 19 | 5.13 | 52.0 | 0.298 | 0.0964 | 3.9 |
| 20 | 5.26 | 51.9 | 0.337 | 0.1005 | 4.4 |
| 21 | 5.58 | 51.5 | 0.444 | 0.0992 | 8.4 |
| 22 | 5.82 | 51.2 | 0.527 | 0.1284 | 7.3 |
| 23 | 6.51 | 50.3 | 0.314 | 0.1239 | 3.4 |
| 24 | 6.61 | 50.1 | 0.266 | 0.1414 | 1.6 |
| 25 | 7.18 | 49.3 | 0.541 | 0.1556 | 5.6 |
| 26 | 7.61 | 48.6 | 0.857 | 0.1471 | 14.5 |
| 27 | 8.59 | 47.1 | 0.206 | 0.1817 | 0.8 |
| 28 | 8.62 | 47.0 | 0.224 | 0.1776 | 0.9 |
| 29 | 13.72 | 37.4 | 0.130 | 0.2911 | 0.1 |
| 30 | 13.87 | 37.1 | 0.058 | 0.1918 | 0.1 |
| 31 | 15.67 | 33.4 | 0.426 | 0.1151 | 3.1 |
| 32 | 16.27 | 32.2 | 0.306 | 0.1357 | 1.4 |
| 33 | 16.70 | 31.3 | 0.128 | 0.0775 | 0.4 |
| 34 | 16.85 | 31.0 | 0.228 | 0.0882 | 1.9 |
| 35 | 17.04 | 30.6 | 0.221 | 0.1386 | 1.0 |
| 36 | 17.26 | 30.2 | 0.215 | 0.1488 | 0.6 |
| 37 | 17.81 | 29.1 | 0.545 | 0.0901 | 9.3 |
| 38 | 18.31 | 28.1 | 0.095 | 0.1720 | 0.3 |
| 39 | 18.83 | 27.1 | 0.347 | 0.1173 | 2.4 |
| 40 | 19.51 | 25.8 | 0.665 | 0.1037 | 8.1 |
| 41 | 26.12 | 15.2 | 0.404 | 0.3229 | 0.5 |
| 42 | 26.18 | 15.1 | 0.445 | 0.2579 | 0.8 |
| 43 | 27.24 | 13.7 | 0.385 | 0.2008 | 1.0 |
| 44 | 27.46 | 13.5 | 0.494 | 0.1222 | 2.1 |
| 45 | 28.61 | 12.1 | 0.271 | 0.2347 | 0.3 |
| 46 | 28.83 | 11.8 | 0.227 | 0.2008 | 0.2 |
| 47 | 30.25 | 10.4 | 0.365 | 0.2171 | 0.4 |
| 48 | 30.30 | 10.3 | 0.342 | 0.2421 | 0.4 |
| 49 | 46.85 | 1.7 | 0.174 | 0.7379 | 0.0 |
| 50 | 46.91 | 1.7 | 0.144 | 0.9325 | 0.0 |
| 51 | 47.12 | 1.7 | 0.147 | 0.8350 | 0.0 |
| 52 | 47.32 | 1.6 | 0.137 | 0.8540 | 0.0 |
| 53 | 101.87 | 0.0 | 0.033 | the rule fails | 0.0 |
| 54 | 101.88 | 0.0 | 0.026 | the rule fails | 0.0 |
| 55 | 101.92 | 0.0 | 0.037 | the rule fails | 0.0 |
| 56 | 101.94 | 0.0 | 0.018 | the rule fails | 0.0 |
| 57 | 104.15 | 0.0 | 0.017 | the rule fails | 0.0 |
| 58 | 104.16 | 0.0 | 0.005 | the rule fails | 0.0 |
| 59 | 104.21 | 0.0 | 0.025 | the rule fails | 0.0 |
| 60 | 104.22 | 0.0 | 0.023 | the rule fails | 0.0 |

The heat capacity comes to 1.94 MJ/(m³ K), and the last column to 2.56 W/(m K). The mean mode moves at 0.57 km/s. Weighted by the particle conductivity, the median speed is 1.89 km/s, the median lifetime 7.3 ps and the median mean free path 14 nm.

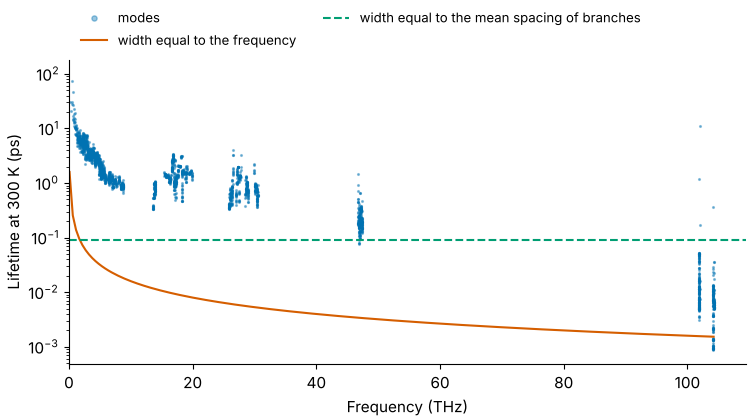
The lifetimes at 300 K of 2,500 modes of S2, picked at random from the mesh's distinct wave vectors. Modes below the dashed line overlap their neighbours, as do some above it where branches crowd. Below the solid line a mode would hardly oscillate, and 27 of those drawn lie there. The short lifetimes in flat branches from 101.8 THz up are probably artefacts of the rule for isotopes, which fails there.

#### The conductivity

Conductivities are in W/(m K). x, y and z are the Cartesian axes in which the conventional cell's unit vectors are a = (−0.002, −1.000, 0.000), b = (1.000, −0.002, 0.000), c = (0.001, 0.150, 0.989).

| T (K) | xx | yy | zz | yz | xz | xy | Mean as particles | Mean between branches | Mean in total | Width ÷ frequency, capped at 100%, mean by heat capacity |
| --- | --- | --- | --- | --- | --- | --- | --- | --- | --- | --- |
| 50 | 33.170 | 7.770 | 22.585 | −6.877 | −0.015 | −0.044 | 20.991 | 0.184 | 21.175 | 0.2% |
| 100 | 13.493 | 3.315 | 9.494 | −2.798 | −0.006 | −0.018 | 8.445 | 0.322 | 8.767 | 0.4% |
| 150 | 8.683 | 2.224 | 6.161 | −1.727 | −0.004 | −0.011 | 5.300 | 0.389 | 5.689 | 0.7% |
| 200 | 6.551 | 1.746 | 4.667 | −1.238 | −0.003 | −0.008 | 3.890 | 0.432 | 4.321 | 0.9% |
| 300 | 4.559 | 1.313 | 3.282 | −0.775 | −0.002 | −0.006 | 2.560 | 0.491 | 3.051 | 1.3% |
| 400 | 3.601 | 1.115 | 2.634 | −0.552 | −0.001 | −0.004 | 1.916 | 0.533 | 2.450 | 1.7% |
| 500 | 3.033 | 1.004 | 2.262 | −0.421 | −0.001 | −0.003 | 1.534 | 0.566 | 2.100 | 2.0% |
| 600 | 2.657 | 0.934 | 2.024 | −0.336 | −0.001 | −0.003 | 1.279 | 0.593 | 1.872 | 2.4% |
| 750 | 2.284 | 0.869 | 1.796 | −0.252 | −0.001 | −0.002 | 1.025 | 0.625 | 1.650 | 2.9% |
| 900 | 2.037 | 0.829 | 1.651 | −0.196 | 0.000 | −0.002 | 0.855 | 0.651 | 1.506 | 3.4% |

At 300 K the principal values are 1.04, 3.55 and 4.56, and the terms between branches give 16% of the mean. From 300 to 600 K the mean goes as T to the power −0.70, where particles with a classical heat capacity would give −1. The value at 50 K hangs on few modes, and is the least sure.

With the heat capacity C, the mean conductivity gives the diffusivity κ/C, which sets how fast a change of temperature spreads, and the effusivity √(κC), which sets how much heat a surface takes up.

| T (K) | κ (W/(m K)) | C (MJ/(m³ K)) | Diffusivity (mm²/s) | Effusivity (W √s/(m² K)) |
| --- | --- | --- | --- | --- |
| 100 | 8.77 | 1.06 | 8.26 | 3050 |
| 300 | 3.05 | 1.94 | 1.57 | 2440 |
| 600 | 1.87 | 2.46 | 0.760 | 2150 |

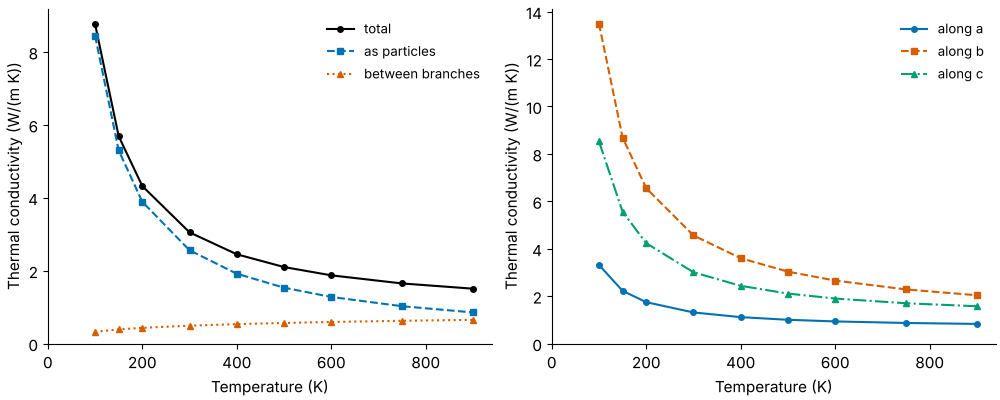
The lattice's thermal conductivity of S2, from the first run (on a mesh, with Lorentzian lines), as the mean over directions with its two parts (left), and in total along the conventional cell's axes (right).

#### Which phonons carry it

| Frequency (THz) | Particle conductivity at 300 K (mW/(m K)) |
| --- | --- |
| 0.00 to 5.21 | 2478.6 |
| 5.21 to 10.42 | 46.6 |
| 10.42 to 15.64 | 1.2 |
| 15.64 to 20.85 | 27.6 |
| 20.85 to 26.06 | 0.3 |
| 26.06 to 31.27 | 5.6 |
| 31.27 to 36.49 | 0.0 |
| 36.49 to 41.70 | 0.0 |
| 41.70 to 46.91 | 0.0 |
| 46.91 to 52.12 | 0.0 |
| 52.12 to 57.33 | 0.0 |
| 57.33 to 62.55 | 0.0 |
| 62.55 to 67.76 | 0.0 |
| 67.76 to 72.97 | 0.0 |
| 72.97 to 78.18 | 0.0 |
| 78.18 to 83.40 | 0.0 |
| 83.40 to 88.61 | 0.0 |
| 88.61 to 93.82 | 0.0 |
| 93.82 to 99.03 | 0.0 |
| 99.03 to 104.25 | 0.0 |

| Mean free path up to (nm) | Share of the particle conductivity |
| --- | --- |
| 0.48 | 0.5% |
| 0.96 | 1.9% |
| 1.9 | 5.4% |
| 3.9 | 10.5% |
| 7.7 | 22.6% |
| 15 | 54.3% |
| 31 | 74.3% |
| 62 | 86.6% |
| 124 | 92.9% |

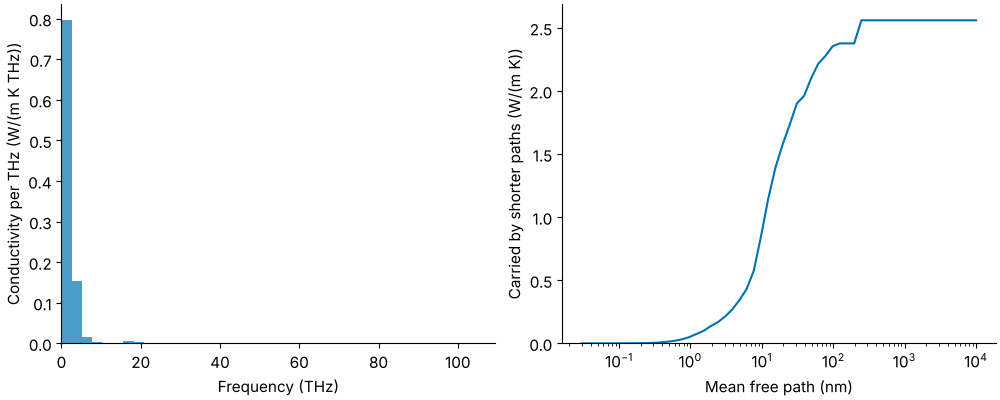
Which phonons of S2 carry the particle part of the conductivity at 300 K, by frequency (left) and accumulated over mean free path (right). Half of it comes from under 1.6 THz, and half from paths shorter than 14 nm.

Walls a distance L apart add a rate of about v/L to each mode. This is the mean conductivity with them, taking the terms between branches as unchanged, beside that of an isotopically pure crystal.

| T (K) | Large crystal | L = 10 nm | L = 30 nm | L = 100 nm | L = 1,000 nm | No isotopes |
| --- | --- | --- | --- | --- | --- | --- |
| 100 | 8.77 | 1.83 | 3.30 | 5.28 | 7.93 | 8.98 |
| 300 | 3.05 | 1.55 | 2.09 | 2.56 | 2.97 | 3.08 |
| 600 | 1.87 | 1.31 | 1.55 | 1.72 | 1.85 | 1.88 |

#### Convergence

At 300 K, as means over directions in W/(m K):

| Run | Wave vectors | Range of the constants (Å) | As particles | Between branches | Total |
| --- | --- | --- | --- | --- | --- |
| Main | 336 | 5.05 | 2.560 | 0.491 | 3.051 |
| Coarser mesh | 135 | 5.05 | 2.507 | 0.451 | 2.958 |
| Coarser mesh and shorter range | 135 | 4.15 | 2.689 | 0.449 | 3.138 |

The runs' differences give an error bar on the mean at 300 K. Where the finer mesh gives more, what a mesh misses is taken to go as its spacing.

| Source | Arithmetic | Change (W/(m K)) |
| --- | --- | --- |
| Mesh, carried on to an endless one | (3.051 − 2.958)/(∛(336/135) − 1) | 0.262 |
| Range of the constants | 3.138 − 2.958 | 0.180 |

The root of the sum of their squares is 0.318 W/(m K).

A finite mesh misses the longest sound waves, and relaxation times treat collisions that keep the crystal momentum as if they resisted the flow. Both tend to make the value too low, and leaving out four-phonon scattering and defects makes it too high.

### The polymorph's values

At 300 K the mean is 3.1 ± 0.3 W/(m K). That bar is the mean's alone, and covers the mesh and the range of the third-order constants, but those constants weren't tested against DFT for S2. It doesn't cover the harmonic supercell's size, four-phonon scattering, the shift of frequencies with temperature or defects, which may matter more.

At 300 K S2 conducts 1.31, 4.56 and 3.01 W/(m K) along its conventional axes a, b and c. Half of its particle part comes from mean free paths under 14 nm, and grains of 30 nm would bring the mean down to 2.09 W/(m K).

A screw axis or glide plane pairs bands on the zone's faces. Where the mesh has points there, their heat can be counted as coherence, so that share may be too high and the particle part too low. The total is hardly affected, but the figures for grains and free paths rest on the particle part. The formula for the coherence counts beating within one layer, chain or molecular unit as flow, even where no force joins that unit to the next. So it can overstate the conductivity across weak bonds, and with it the mean, which the bar doesn't cover. The potential has no spins, so magnetic order, its heat capacity and its coupling to the lattice are left out. In S2 44% of the rms force at 300 K isn't harmonic, so its values at that temperature and above are rough. For N in S2 41% of the rms force isn't harmonic at 100 K, so that element's motion is rough from there. No separate long-range electric term is added to the phonons, so the splitting of longitudinal from transverse optical modes is missing at Γ and rough near it. The values are for a perfect crystal, and assume that the phase survives at each temperature.



Further known sources of error: the mesh of k-points or wave vectors; the Lorentzian lines, which overstate the terms between branches.

## Inelastic neutron scattering of polymorph S2

The phonons here are calculated in the learned interatomic potential that was used for the structure search.

A neutron that creates a phonon loses that phonon's energy, so the scattering at each momentum transfer Q maps the spectrum. For one mode of angular frequency ω and eigenvector e, the strength is |Σ b·exp(−Q·U·Q/2)·(Q·e)/√m|²·(n + 1)·ħ/(2ω). Σ runs over the primitive cell's N atoms, b is the natural element's coherent scattering length in pymatgen's table, U the atom's mean square displacement, m its mass and n the mode's occupation. The dynamical matrix is taken at Q with the atoms' positions in its phases, so e already holds the phase factor through which the atoms interfere. S(Q, E) is the sum of the strengths in an energy bin, averaged over the directions of Q, and divided by N and by the bin's width. Modes under 0.1 THz are left out.

### Polymorph S2

The phonons are the learned potential's, from a supercell of 420 atoms. In each of 40 shells of Q, 0.25 1/Å thick, 100 vectors were drawn at random. The table gives S(Q, E) in thousandths of fm² per meV and atom, averaged over ranges of Q in 1/Å. Empty rows are skipped. Below the optical modes the scattering comes from few of the vectors, and is the least sure. Warming fills the low modes, but its thermal factor also weakens every one-phonon line, so the warm spectrum can lie under the cold one at high energies.

| Energy (meV) | 20 K, Q 0 to 2 | 20 K, Q 2 to 4 | 20 K, Q 4 to 6 | 20 K, Q 6 to 8 | 20 K, Q 8 to 10 | 300 K, Q 2 to 10 |
| --- | --- | --- | --- | --- | --- | --- |
| 0.0 to 2.6 | 4.9 | 46.9 | 91.0 | 65.3 | 213.9 | 574.7 |
| 2.6 to 5.2 | 4.4 | 47.1 | 111.9 | 197.1 | 244.2 | 532.7 |
| 5.2 to 7.8 | 5.1 | 50.9 | 140.2 | 252.5 | 315.2 | 443.8 |
| 7.8 to 10.4 | 4.4 | 50.0 | 143.8 | 227.1 | 304.4 | 322.7 |
| 10.4 to 13.0 | 3.6 | 44.0 | 132.8 | 187.3 | 253.3 | 229.9 |
| 13.0 to 15.5 | 3.0 | 33.2 | 94.7 | 156.1 | 224.9 | 160.9 |
| 15.5 to 18.1 | 3.5 | 27.1 | 78.5 | 127.7 | 183.1 | 117.4 |
| 18.1 to 20.7 | 7.3 | 36.1 | 106.4 | 184.9 | 262.7 | 148.1 |
| 20.7 to 23.3 | 5.6 | 35.2 | 101.6 | 168.8 | 246.7 | 129.5 |
| 23.3 to 25.9 | 1.6 | 10.6 | 29.1 | 50.7 | 69.8 | 36.3 |
| 25.9 to 28.5 | 1.8 | 41.7 | 132.1 | 147.0 | 215.4 | 105.7 |
| 28.5 to 31.1 | 1.4 | 26.8 | 69.2 | 79.4 | 118.0 | 55.6 |
| 31.1 to 33.7 | 0.7 | 6.3 | 15.9 | 30.1 | 37.4 | 17.4 |
| 33.7 to 36.3 | 1.1 | 40.4 | 131.8 | 128.8 | 187.4 | 78.9 |
| 36.3 to 38.9 | 0.0 | 0.0 | 0.0 | 0.0 | 0.0 | 0.0 |
| 54.4 to 57.0 | 0.6 | 12.4 | 32.7 | 40.8 | 64.1 | 21.8 |
| 57.0 to 59.6 | 1.0 | 16.0 | 46.2 | 55.0 | 86.1 | 29.4 |
| 62.2 to 64.8 | 0.4 | 6.8 | 16.2 | 21.2 | 30.2 | 10.5 |
| 64.8 to 67.4 | 0.8 | 10.8 | 32.4 | 33.6 | 55.3 | 18.9 |
| 67.4 to 70.0 | 3.1 | 35.2 | 73.4 | 87.8 | 115.1 | 42.9 |
| 70.0 to 72.6 | 2.6 | 29.0 | 69.2 | 94.3 | 127.2 | 46.2 |
| 72.6 to 75.2 | 1.1 | 9.8 | 25.6 | 32.0 | 46.5 | 16.7 |
| 75.2 to 77.7 | 0.9 | 14.6 | 41.1 | 55.4 | 79.3 | 27.5 |
| 77.7 to 80.3 | 2.0 | 15.4 | 31.2 | 33.9 | 45.6 | 16.8 |
| 80.3 to 82.9 | 1.5 | 10.3 | 16.0 | 19.4 | 29.3 | 10.0 |
| 106.3 to 108.8 | 1.6 | 19.2 | 36.3 | 45.3 | 42.6 | 19.6 |
| 108.8 to 111.4 | 0.9 | 7.3 | 11.0 | 15.4 | 14.4 | 6.7 |
| 111.4 to 114.0 | 1.9 | 23.1 | 35.1 | 46.2 | 47.8 | 21.2 |
| 114.0 to 116.6 | 0.7 | 6.3 | 7.7 | 12.4 | 13.2 | 5.4 |
| 116.6 to 119.2 | 3.3 | 17.1 | 31.2 | 36.9 | 40.1 | 17.4 |
| 119.2 to 121.8 | 1.5 | 8.1 | 13.4 | 18.5 | 18.4 | 8.1 |
| 121.8 to 124.4 | 1.5 | 4.6 | 5.6 | 8.8 | 10.3 | 4.0 |
| 124.4 to 127.0 | 6.7 | 16.9 | 35.6 | 42.9 | 48.9 | 19.9 |
| 191.8 to 194.4 | 4.1 | 16.2 | 21.7 | 30.3 | 24.1 | 10.7 |
| 194.4 to 197.0 | 4.1 | 17.1 | 23.6 | 31.8 | 26.5 | 11.5 |
| 419.8 to 422.4 | 3.0 | 14.3 | 23.0 | 47.5 | 40.1 | 15.6 |
| 430.2 to 432.8 | 1.9 | 7.4 | 27.5 | 45.0 | 42.2 | 14.6 |

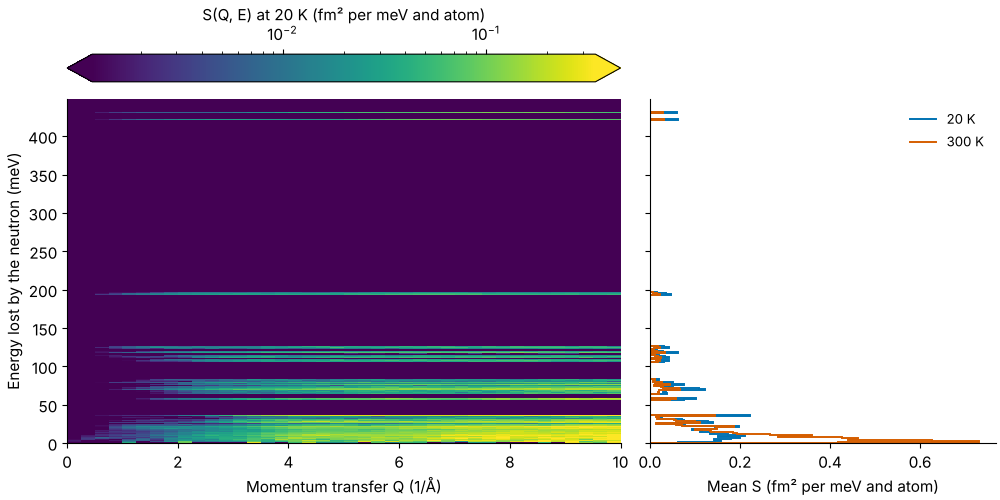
The coherent one-phonon scattering by a powder of S2 at 20 K (left, on a logarithmic scale), and its mean over Q from 2 to 10 1/Å at two temperatures (right). The speckle comes from sampling 100 vectors in each shell of Q.

These are the peaks of the mean spectrum at 20 K. A peak is a bin, 1.30 meV wide, that stands over three combined standard errors above the dip between it and any higher one. The search starts after the first bin that lies wholly above 0.1 THz, and at most the ten highest are listed.

| Energy (meV) | THz | S (fm² per meV and atom) | Standard error of S over ten batches of directions |
| --- | --- | --- | --- |
| 7.1 | 1.72 | 0.1995 | ±0.0052 |
| 9.7 | 2.35 | 0.2109 | ±0.0061 |
| 21.4 | 5.17 | 0.1981 | ±0.0030 |
| 26.6 | 6.42 | 0.1395 | ±0.0051 |
| 35.6 | 8.62 | 0.2230 | ±0.0053 |
| 57.7 | 13.94 | 0.1016 | ±0.0026 |
| 69.3 | 16.76 | 0.1217 | ±0.0018 |
| 75.8 | 18.33 | 0.0761 | ±0.0024 |
| 118.6 | 28.67 | 0.0615 | ±0.0011 |
| 421.8 | 101.98 | 0.0624 | ±0.0007 |

### Limits

As a test, six supercells were drawn from the harmonic phonons' own distribution of displacements, with zero-point motion. This is the rms force that the harmonic constants miss in them, as a share of the whole, at the first of 100, 300 and 600 K where it passes 40%. A large share need not shift an element's mean frequency much.

| T (K) | All atoms of S2 | H | N | Ni | Br |
| --- | --- | --- | --- | --- | --- |
| 100 | 40% | 40% | 41% | 19% | 22% |
| 300 | 44% | 45% | 45% | 24% | 33% |

The bars cover the sampling alone. Incoherent scattering, absorption, scattering by several phonons and the modes' widths are left out, as is which Q and E an instrument can reach. In S2 44% of the rms force at 300 K isn't harmonic, so its values at that temperature and above are rough. For N in S2 41% of the rms force isn't harmonic at 100 K, so that element's motion is rough from there. No separate long-range electric term is added to the phonons, so the splitting of longitudinal from transverse optical modes is missing at Γ and rough near it. The potential has no spins, and magnetic scattering is left out. Ordinary hydrogen scatters mostly incoherently, so a measured spectrum would follow its own motion instead.

## Powder patterns and thermal motion of polymorph S2

DFT here is VASP in r²SCAN+rVV10.

The phonons here are calculated in the learned interatomic potential that was used for the structure search.

A powder pattern is how a laboratory would recognise the phase. The lines' places follow from the cell by Bragg's law, λ = 2d sin θ, and their strengths from the structure factor F = Σ f·exp(−2π² g·U·g)·exp(2πi g·r), summed over the atoms. Here g is the reciprocal vector of length 1/d, r an atom's place, U its tensor of mean square displacements, and f its scattering strength. For X-rays f starts at the atomic number and falls with sin θ/λ, and for neutrons it's a fixed length, which doesn't grow with the atomic number. Both come from standard tables for neutral, natural atoms. The wavelength is set to λ = 1.5406 Å (copper Kα₁) throughout.

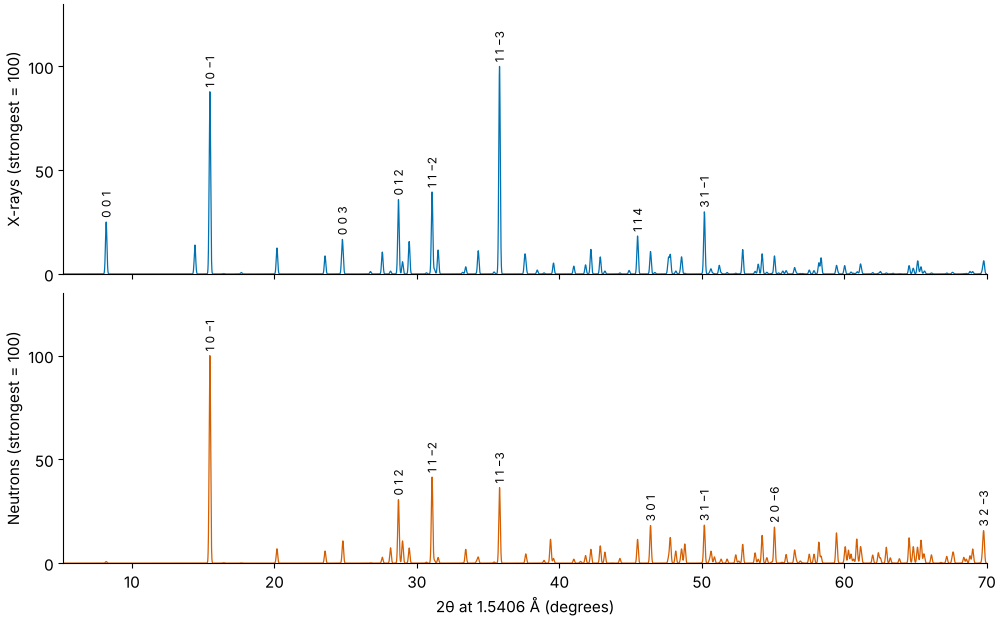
The calculated powder pattern of S2, for X-rays (top) and neutrons (bottom). Lines are given a full width of 0.12°, and some strong peaks are labelled, in the conventional cell of S2, by the reflection that adds the most at their top.

### Polymorph S2

DFT's static cell, in P2_1, has a = 6.158, b = 3.780 and c = 10.834 Å, with α = 90.0°, β = 98.5° and γ = 90.0°. The thermal strain comes from the learned potential's phonons in twelve strained cells. To first order it is the elastic compliance times Σ E·γ/V, where E is a mode's energy with its zero-point part, γ its Grüneisen tensor and V the volume. At 300 K that gives 0.83%, 0.61% and 0.70% along a, b and c. The cell then has a = 6.209, b = 3.803 and c = 10.909 Å, with α = 90.0°, β = 98.8° and γ = 90.0°, which is 2.1% larger in volume. The fractional coordinates are left as DFT's.

#### Thermal motion

An atom of mass m has U = Σ E·e·e*/(m·ω²), averaged over the mesh's wave vectors and summed over the branches, where E is a mode's energy with its zero-point part and e the atom's part of its eigenvector. These come from the learned potential's harmonic phonons, on a mesh of 16×10×6. A finite mesh misses a little of the longest waves' motion. At 300 K the distinct sites have the following, in Å², with B = 8π²U for the mean.

| Element and Wyckoff letter | x | y | z | Least U | Middle | Greatest | Mean U | B |
| --- | --- | --- | --- | --- | --- | --- | --- | --- |
| H a | 0.4798 | 0.0049 | 0.7692 | 0.0200 | 0.0329 | 0.0665 | 0.0398 | 3.14 |
| H a | 0.2724 | 0.3180 | 0.0882 | 0.0227 | 0.0300 | 0.0596 | 0.0375 | 2.96 |
| H a | 0.4659 | 0.1450 | 0.3016 | 0.0227 | 0.0340 | 0.0579 | 0.0382 | 3.02 |
| H a | 0.7448 | 0.4853 | 0.0061 | 0.0210 | 0.0313 | 0.0598 | 0.0374 | 2.95 |
| N a | 0.6440 | 0.6904 | 0.9733 | 0.0098 | 0.0190 | 0.0207 | 0.0165 | 1.30 |
| N a | 0.5814 | 0.2584 | 0.2555 | 0.0105 | 0.0165 | 0.0203 | 0.0158 | 1.24 |
| Ni a | 0.6131 | 0.9905 | 0.1120 | 0.0080 | 0.0128 | 0.0174 | 0.0127 | 1.01 |
| Ni a | 0.8648 | 0.2964 | 0.3638 | 0.0097 | 0.0138 | 0.0182 | 0.0139 | 1.10 |
| Br a | 0.7616 | 0.7935 | 0.5063 | 0.0117 | 0.0139 | 0.0149 | 0.0135 | 1.07 |
| Br a | 0.9743 | 0.7959 | 0.2155 | 0.0121 | 0.0156 | 0.0186 | 0.0155 | 1.22 |

| T (K) | Mean U of H | Mean U of N | Mean U of Ni | Mean U of Br |
| --- | --- | --- | --- | --- |
| 0 | 0.0197 | 0.0039 | 0.0022 | 0.0022 |
| 100 | 0.0235 | 0.0069 | 0.0050 | 0.0053 |
| 200 | 0.0303 | 0.0113 | 0.0091 | 0.0098 |
| 300 | 0.0382 | 0.0161 | 0.0133 | 0.0145 |
| 400 | 0.0467 | 0.0210 | 0.0176 | 0.0192 |
| 600 | 0.0648 | 0.0310 | 0.0263 | 0.0287 |
| 900 | 0.0930 | 0.0461 | 0.0393 | 0.0430 |

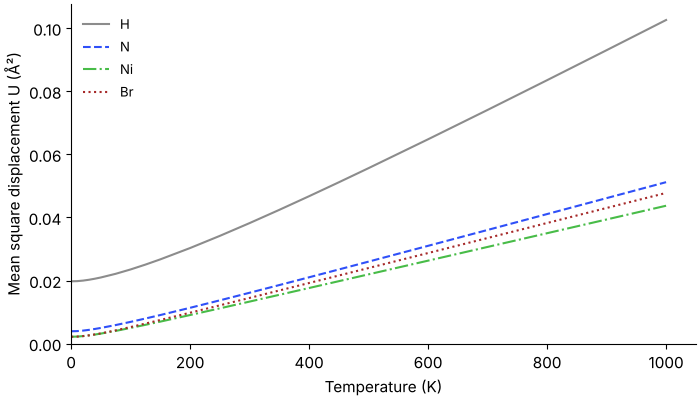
The harmonic mean square displacement along one direction in S2, averaged over directions and over each element's atoms. What remains at 0 K is zero-point motion.

#### The strongest X-ray line, worked through

For 1 0 −1, d = 5.7220 Å, so 2θ = 15.47° and sin θ/λ = 0.0874 per Å. Each element's sum is over its atoms in the calculated cell of 20, and holds their phases and thermal factors.

| Element | f (electrons) | Sum, real part | Imaginary part |
| --- | --- | --- | --- |
| H | 0.89 | −1.163 | −0.181 |
| N | 6.36 | 1.832 | 0.290 |
| Ni | 26.26 | 3.909 | 0.618 |
| Br | 33.00 | −0.043 | −0.007 |

Adding f times each sum gives |F| = 113.2 electrons. The line's strength is |F|² times the number of equivalent reflections, 2, times the Lorentz and polarisation factor (1 + cos²2θ)/(sin²θ·cos θ) = 107.4. Neutrons have the same form without the factor 1 + cos²2θ.

#### Lines

From 2θ = 3.1° to 70°, 109 distinct reflections reach 1% of the strongest for X-rays or for neutrons. Reflections that overlap are listed apart.

| h k l | d (Å) | 2θ (°) | Equivalents | X-ray F (electrons) | X-ray strength (strongest = 100) | Neutron F (fm) | Neutron strength (strongest = 100) |
| --- | --- | --- | --- | --- | --- | --- | --- |
| 0 0 1 | 10.7810 | 8.19 | 2 | 31.8 | 28.5 | 2.9 | 0.8 |
| 1 0 0 | 6.1358 | 14.42 | 2 | 42.0 | 15.9 | 0.4 | 0.0 |
| 1 0 −1 | 5.7220 | 15.47 | 2 | 113.2 | 100.0 | 62.2 | 100.0 |
| 1 0 −2 | 4.3967 | 20.18 | 2 | 56.1 | 14.2 | 21.2 | 6.9 |
| 1 0 2 | 3.7736 | 23.56 | 2 | 54.9 | 9.9 | 22.6 | 5.8 |
| 0 0 3 | 3.5937 | 24.75 | 2 | 67.9 | 13.6 | 6.5 | 0.4 |
| 0 1 1 | 3.5863 | 24.81 | 4 | 36.2 | 7.7 | 22.6 | 10.5 |
| 1 0 −3 | 3.3310 | 26.74 | 2 | 23.1 | 1.3 | 4.5 | 0.2 |
| 1 1 0 | 3.2323 | 27.57 | 4 | 50.5 | 12.0 | 13.1 | 2.9 |
| 1 1 −1 | 3.1672 | 28.15 | 4 | 18.5 | 1.5 | 21.4 | 7.4 |
| 0 1 2 | 3.1072 | 28.71 | 4 | 97.3 | 40.8 | 44.3 | 30.6 |
| 2 0 −1 | 3.0772 | 28.99 | 2 | 56.4 | 6.7 | 37.3 | 10.6 |
| 1 1 1 | 3.0296 | 29.46 | 4 | 65.9 | 17.8 | 22.2 | 7.3 |
| 1 1 −2 | 2.8764 | 31.07 | 4 | 111.1 | 45.0 | 55.6 | 41.5 |
| 2 0 −2 | 2.8610 | 31.24 | 2 | 36.3 | 2.4 | 13.8 | 1.3 |
| 2 0 1 | 2.8387 | 31.49 | 2 | 86.1 | 13.1 | 20.5 | 2.7 |
| 1 1 2 | 2.6784 | 33.43 | 4 | 35.4 | 3.9 | 23.8 | 6.6 |
| 1 0 −4 | 2.6196 | 34.20 | 2 | 13.4 | 0.3 | 13.6 | 1.0 |
| 0 1 3 | 2.6117 | 34.31 | 4 | 65.7 | 12.7 | 16.0 | 2.9 |
| 2 0 −3 | 2.5323 | 35.42 | 2 | 28.2 | 1.1 | 10.3 | 0.6 |
| 2 0 2 | 2.5066 | 35.79 | 2 | 179.0 | 42.9 | 45.5 | 10.7 |
| 1 1 −3 | 2.5059 | 35.80 | 4 | 163.5 | 71.6 | 50.1 | 25.9 |
| 2 1 −1 | 2.3921 | 37.57 | 4 | 59.8 | 8.6 | 2.2 | 0.0 |
| 2 1 0 | 2.3876 | 37.64 | 4 | 46.7 | 5.2 | 21.7 | 4.4 |
| 1 0 4 | 2.3395 | 38.45 | 2 | 43.1 | 2.1 | 1.1 | 0.0 |
| 1 1 3 | 2.3122 | 38.92 | 4 | 16.0 | 0.6 | 12.2 | 1.3 |
| 2 1 −2 | 2.2862 | 39.38 | 4 | 4.6 | 0.0 | 36.4 | 11.5 |
| 2 1 1 | 2.2746 | 39.59 | 4 | 52.8 | 6.0 | 16.3 | 2.3 |
| 0 1 4 | 2.1988 | 41.01 | 4 | 46.1 | 4.2 | 15.2 | 1.9 |
| 1 1 −4 | 2.1574 | 41.84 | 4 | 49.1 | 4.6 | 21.7 | 3.7 |
| 1 0 −5 | 2.1391 | 42.21 | 2 | 120.4 | 13.5 | 41.7 | 6.7 |
| 2 1 −3 | 2.1078 | 42.87 | 4 | 72.1 | 9.3 | 33.4 | 8.3 |
| 2 1 2 | 2.0927 | 43.20 | 4 | 29.9 | 1.6 | 26.8 | 5.3 |
| 3 0 0 | 2.0453 | 44.25 | 2 | 25.8 | 0.6 | 25.3 | 2.3 |
| 3 0 −2 | 2.0173 | 44.90 | 2 | 48.6 | 1.9 | 0.5 | 0.0 |
| 1 1 4 | 1.9924 | 45.49 | 4 | 115.1 | 20.8 | 41.2 | 11.4 |
| 3 0 1 | 1.9554 | 46.40 | 2 | 128.0 | 12.3 | 74.7 | 18.1 |
| 3 0 −3 | 1.9073 | 47.64 | 2 | 63.3 | 2.8 | 2.8 | 0.0 |
| 2 0 −5 | 1.9066 | 47.66 | 2 | 89.9 | 5.7 | 27.4 | 2.3 |
| 2 1 −4 | 1.9033 | 47.75 | 4 | 45.1 | 2.9 | 22.0 | 3.0 |
| 0 2 0 | 1.9015 | 47.79 | 2 | 109.0 | 8.3 | 57.1 | 10.1 |
| 2 1 3 | 1.8877 | 48.17 | 4 | 30.2 | 1.3 | 30.9 | 5.8 |
| 0 1 5 | 1.8755 | 48.50 | 4 | 31.8 | 1.4 | 12.5 | 0.9 |
| 0 2 1 | 1.8726 | 48.58 | 4 | 81.5 | 9.0 | 33.1 | 6.6 |
| 1 1 −5 | 1.8645 | 48.80 | 4 | 16.3 | 0.4 | 39.4 | 9.2 |
| 3 1 −1 | 1.8168 | 50.17 | 4 | 140.3 | 24.8 | 54.5 | 16.9 |
| 1 2 0 | 1.8162 | 50.19 | 4 | 87.9 | 9.7 | 16.0 | 1.5 |
| 1 2 −1 | 1.8045 | 50.54 | 4 | 22.0 | 0.6 | 16.1 | 1.5 |
| 3 1 0 | 1.8012 | 50.64 | 4 | 47.1 | 2.7 | 26.0 | 3.8 |
| 1 0 −6 | 1.8003 | 50.67 | 2 | 1.0 | 0.0 | 26.6 | 2.0 |
| 0 2 2 | 1.7931 | 50.88 | 4 | 8.8 | 0.1 | 23.3 | 3.0 |
| 3 1 −2 | 1.7820 | 51.22 | 4 | 62.7 | 4.7 | 5.4 | 0.2 |
| 1 2 1 | 1.7778 | 51.35 | 4 | 22.3 | 0.6 | 18.8 | 1.9 |
| 3 0 −4 | 1.7644 | 51.77 | 2 | 36.9 | 0.8 | 26.8 | 1.9 |
| 1 2 −2 | 1.7453 | 52.38 | 4 | 18.7 | 0.4 | 27.4 | 4.0 |
| 3 1 1 | 1.7389 | 52.59 | 4 | 9.8 | 0.1 | 13.9 | 1.0 |
| 1 1 5 | 1.7304 | 52.87 | 4 | 109.6 | 13.4 | 41.6 | 9.0 |
| 2 1 −5 | 1.7044 | 53.74 | 4 | 36.3 | 1.4 | 31.1 | 4.9 |
| 1 2 2 | 1.6980 | 53.96 | 4 | 71.0 | 5.4 | 19.3 | 1.9 |
| 2 1 4 | 1.6901 | 54.23 | 4 | 102.5 | 11.1 | 51.7 | 13.4 |
| 0 2 3 | 1.6806 | 54.56 | 4 | 29.9 | 0.9 | 23.0 | 2.6 |
| 2 0 −6 | 1.6655 | 55.10 | 2 | 139.5 | 9.9 | 84.3 | 17.4 |
| 2 0 5 | 1.6494 | 55.68 | 2 | 56.3 | 1.6 | 7.2 | 0.1 |
| 3 1 2 | 1.6431 | 55.92 | 4 | 43.1 | 1.8 | 29.5 | 4.2 |
| 1 1 −6 | 1.6273 | 56.51 | 4 | 59.7 | 3.4 | 36.2 | 6.2 |
| 0 1 6 | 1.6245 | 56.61 | 4 | 27.7 | 0.7 | 18.8 | 1.6 |
| 3 1 −4 | 1.6005 | 57.54 | 4 | 48.1 | 2.1 | 30.7 | 4.3 |
| 1 2 3 | 1.5921 | 57.87 | 4 | 44.6 | 1.8 | 30.8 | 4.3 |
| 2 2 −2 | 1.5836 | 58.21 | 4 | 82.2 | 6.1 | 47.4 | 10.1 |
| 2 2 1 | 1.5797 | 58.37 | 4 | 99.4 | 8.8 | 27.1 | 3.3 |
| 0 2 4 | 1.5536 | 59.45 | 4 | 70.0 | 4.2 | 57.2 | 14.2 |
| 0 0 7 | 1.5401 | 60.02 | 2 | 102.2 | 4.4 | 28.5 | 1.7 |
| 1 2 −4 | 1.5389 | 60.07 | 4 | 19.7 | 0.3 | 39.3 | 6.6 |
| 4 0 0 | 1.5340 | 60.29 | 2 | 5.2 | 0.0 | 54.2 | 6.2 |
| 3 1 3 | 1.5298 | 60.47 | 4 | 35.9 | 1.1 | 32.1 | 4.4 |
| 2 1 −6 | 1.5257 | 60.65 | 4 | 22.8 | 0.4 | 21.4 | 1.9 |
| 3 0 4 | 1.5211 | 60.85 | 2 | 19.0 | 0.1 | 28.7 | 1.7 |
| 2 2 −3 | 1.5206 | 60.87 | 4 | 23.8 | 0.5 | 47.9 | 9.6 |
| 2 2 2 | 1.5148 | 61.13 | 4 | 79.4 | 5.1 | 41.0 | 7.0 |
| 2 1 5 | 1.5131 | 61.21 | 4 | 38.6 | 1.2 | 24.8 | 2.5 |
| 4 0 −3 | 1.4958 | 61.99 | 2 | 44.0 | 0.8 | 43.8 | 3.9 |
| 4 0 1 | 1.4873 | 62.39 | 2 | 31.4 | 0.4 | 49.7 | 5.0 |
| 3 1 −5 | 1.4842 | 62.53 | 4 | 41.8 | 1.3 | 25.1 | 2.5 |
| 1 2 4 | 1.4754 | 62.95 | 4 | 27.4 | 0.6 | 43.8 | 7.7 |
| 2 0 −7 | 1.4695 | 63.23 | 2 | 22.0 | 0.2 | 35.8 | 2.5 |
| 2 0 6 | 1.4564 | 63.86 | 2 | 19.0 | 0.1 | 33.0 | 2.1 |
| 1 0 7 | 1.4426 | 64.55 | 2 | 113.2 | 4.6 | 79.7 | 12.2 |
| 4 1 −1 | 1.4370 | 64.83 | 4 | 62.0 | 2.7 | 40.4 | 6.2 |
| 1 1 −7 | 1.4361 | 64.87 | 4 | 26.5 | 0.5 | 23.2 | 2.1 |
| 2 2 3 | 1.4313 | 65.12 | 4 | 50.6 | 1.8 | 36.0 | 4.9 |
| 4 0 −4 | 1.4305 | 65.16 | 2 | 129.2 | 5.8 | 42.7 | 3.5 |
| 0 1 7 | 1.4274 | 65.32 | 4 | 29.5 | 0.6 | 17.4 | 1.1 |
| 4 1 −2 | 1.4262 | 65.38 | 4 | 63.3 | 2.8 | 34.5 | 4.5 |
| 0 2 5 | 1.4260 | 65.39 | 4 | 35.4 | 0.9 | 40.2 | 6.1 |
| 4 1 0 | 1.4225 | 65.57 | 4 | 24.0 | 0.4 | 32.0 | 3.9 |
| 1 2 −5 | 1.4213 | 65.64 | 4 | 45.0 | 1.4 | 18.2 | 1.2 |
| 3 1 4 | 1.4122 | 66.11 | 4 | 28.2 | 0.5 | 32.8 | 4.0 |
| 3 2 0 | 1.3925 | 67.17 | 4 | 12.0 | 0.1 | 21.3 | 1.6 |
| 4 1 −3 | 1.3920 | 67.20 | 4 | 24.8 | 0.4 | 21.9 | 1.7 |
| 4 1 1 | 1.3850 | 67.58 | 4 | 35.5 | 0.8 | 28.8 | 3.0 |
| 3 2 −2 | 1.3836 | 67.66 | 4 | 18.6 | 0.2 | 33.6 | 4.1 |
| 2 1 −7 | 1.3708 | 68.38 | 4 | 18.8 | 0.2 | 27.9 | 2.8 |
| 3 1 −6 | 1.3676 | 68.56 | 4 | 21.5 | 0.3 | 23.4 | 1.9 |
| 3 2 1 | 1.3631 | 68.82 | 4 | 46.8 | 1.4 | 31.8 | 3.6 |
| 2 1 6 | 1.3600 | 69.00 | 4 | 44.4 | 1.2 | 40.6 | 5.8 |
| 1 2 5 | 1.3590 | 69.06 | 4 | 12.7 | 0.1 | 21.4 | 1.6 |
| 0 0 8 | 1.3476 | 69.72 | 2 | 83.2 | 2.1 | 57.7 | 5.8 |
| 3 2 −3 | 1.3466 | 69.78 | 4 | 24.4 | 0.4 | 43.1 | 6.4 |
| 2 2 −5 | 1.3464 | 69.80 | 4 | 99.2 | 6.0 | 42.8 | 6.3 |

### Limits

As a test, six supercells were drawn from the harmonic phonons' own distribution of displacements, with zero-point motion. This is the rms force that the harmonic constants miss in them, as a share of the whole, at the first of 100, 300 and 600 K where it passes 40%. A large share need not shift an element's mean frequency much.

| T (K) | All atoms of S2 | H | N | Ni | Br |
| --- | --- | --- | --- | --- | --- |
| 100 | 40% | 40% | 41% | 19% | 22% |
| 300 | 44% | 45% | 45% | 24% | 33% |

Texture, absorption, anomalous scattering and diffuse scattering are left out. The neutron pattern is the nuclei's alone, with no magnetic lines. In S2 44% of the rms force at 300 K isn't harmonic, so its values at that temperature and above are rough. For N in S2 41% of the rms force isn't harmonic at 100 K, so that element's motion is rough from there. No separate long-range electric term is added to the phonons, so the splitting of longitudinal from transverse optical modes is missing at Γ and rough near it. Ordinary hydrogen gives neutrons a large incoherent background, and the deuteride's strengths would differ.

## Local structure and the atoms' vibrations of polymorph S2

The phonons here are calculated in the learned interatomic potential that was used for the structure search.

Total scattering and X-ray absorption fine structure see distances between atoms, blurred by vibration. Neighbours tend to move together, so the blur is less than their separate motions would give. For two atoms joined by the unit vector d, the mean square relative displacement is σ² = d·U₁·d + d·U₂·d − 2⟨(d·u₁)(d·u₂)⟩, where U is an atom's own mean square displacement and the last term is summed over all the phonons with their phases.

### Polymorph S2

The phonons are the learned potential's, from a supercell of 420 atoms and a mesh of 16×10×6 wave vectors. Distances are those of its static structure, with no thermal expansion.

#### Near contacts

Each row is a set of contacts that symmetry makes equal, in the first shell of its two elements. Two elements are listed if their shortest distance is within 1.25 times the larger of their nearest-neighbour distances. A shell ends at the widest gap in their distances that begins within 1.35 times the shortest. σ² is in Å². The last column is the share of the two atoms' separate motion at 300 K that their moving together removes.

| Pair | Length (Å) | In the primitive cell | σ² at 20 K | σ² at 100 K | σ² at 200 K | σ² at 300 K | σ² at 450 K | σ² at 600 K | Correlation |
| --- | --- | --- | --- | --- | --- | --- | --- | --- | --- |
| H–N | 1.020 | 2 | 0.0052 | 0.0052 | 0.0052 | 0.0052 | 0.0052 | 0.0052 | 86% |
| H–N | 1.020 | 2 | 0.0052 | 0.0052 | 0.0052 | 0.0052 | 0.0052 | 0.0052 | 88% |
| H–N | 1.020 | 2 | 0.0052 | 0.0052 | 0.0052 | 0.0052 | 0.0052 | 0.0052 | 88% |
| H–N | 1.020 | 2 | 0.0052 | 0.0052 | 0.0052 | 0.0052 | 0.0052 | 0.0052 | 87% |
| H–Br | 2.739 | 2 | 0.0165 | 0.0191 | 0.0242 | 0.0300 | 0.0397 | 0.0498 | 29% |
| H–Br | 2.757 | 2 | 0.0208 | 0.0220 | 0.0249 | 0.0285 | 0.0350 | 0.0424 | 33% |
| H–Br | 2.937 | 2 | 0.0273 | 0.0292 | 0.0356 | 0.0439 | 0.0580 | 0.0731 | 25% |
| H–Br | 3.060 | 2 | 0.0118 | 0.0169 | 0.0254 | 0.0345 | 0.0484 | 0.0625 | 18% |
| H–Br | 3.091 | 2 | 0.0299 | 0.0323 | 0.0403 | 0.0506 | 0.0679 | 0.0863 | 35% |
| H–Br | 3.222 | 2 | 0.0272 | 0.0331 | 0.0445 | 0.0577 | 0.0791 | 0.1015 | 13% |
| H–Br | 3.261 | 2 | 0.0267 | 0.0318 | 0.0420 | 0.0540 | 0.0734 | 0.0938 | 15% |
| H–Br | 3.320 | 2 | 0.0226 | 0.0248 | 0.0294 | 0.0349 | 0.0444 | 0.0548 | 22% |
| H–Br | 3.320 | 2 | 0.0184 | 0.0234 | 0.0318 | 0.0409 | 0.0556 | 0.0708 | 11% |
| H–Br | 3.454 | 2 | 0.0195 | 0.0210 | 0.0247 | 0.0294 | 0.0375 | 0.0463 | 28% |
| H–Br | 3.498 | 2 | 0.0211 | 0.0265 | 0.0362 | 0.0472 | 0.0649 | 0.0832 | 13% |
| H–Br | 3.561 | 2 | 0.0315 | 0.0365 | 0.0487 | 0.0633 | 0.0871 | 0.1120 | 16% |
| H–Br | 3.608 | 2 | 0.0197 | 0.0208 | 0.0247 | 0.0299 | 0.0389 | 0.0485 | 45% |
| H–Br | 3.641 | 2 | 0.0229 | 0.0255 | 0.0310 | 0.0376 | 0.0487 | 0.0608 | 24% |
| H–Br | 3.646 | 2 | 0.0153 | 0.0194 | 0.0278 | 0.0373 | 0.0521 | 0.0672 | 18% |
| Ni–N | 1.883 | 2 | 0.0025 | 0.0025 | 0.0027 | 0.0030 | 0.0037 | 0.0045 | 88% |
| Ni–N | 1.902 | 2 | 0.0026 | 0.0026 | 0.0027 | 0.0030 | 0.0037 | 0.0046 | 88% |
| Ni–N | 1.927 | 2 | 0.0027 | 0.0027 | 0.0029 | 0.0033 | 0.0041 | 0.0051 | 88% |
| Ni–N | 1.965 | 2 | 0.0027 | 0.0027 | 0.0029 | 0.0033 | 0.0042 | 0.0051 | 86% |
| Br–N | 3.060 | 2 | 0.0041 | 0.0048 | 0.0066 | 0.0088 | 0.0124 | 0.0161 | 74% |
| Br–N | 3.114 | 2 | 0.0040 | 0.0049 | 0.0070 | 0.0094 | 0.0133 | 0.0173 | 58% |
| Br–N | 3.255 | 2 | 0.0053 | 0.0065 | 0.0096 | 0.0132 | 0.0190 | 0.0250 | 65% |
| Br–N | 3.285 | 2 | 0.0049 | 0.0060 | 0.0088 | 0.0121 | 0.0173 | 0.0227 | 53% |
| Br–N | 3.453 | 2 | 0.0046 | 0.0062 | 0.0096 | 0.0133 | 0.0191 | 0.0251 | 47% |
| Br–N | 3.554 | 2 | 0.0055 | 0.0082 | 0.0132 | 0.0187 | 0.0272 | 0.0359 | 42% |
| Br–N | 3.698 | 2 | 0.0061 | 0.0104 | 0.0176 | 0.0254 | 0.0372 | 0.0492 | 30% |
| Ni–Br | 2.451 | 2 | 0.0025 | 0.0031 | 0.0047 | 0.0065 | 0.0095 | 0.0125 | 76% |
| Ni–Br | 2.512 | 2 | 0.0026 | 0.0033 | 0.0050 | 0.0070 | 0.0102 | 0.0135 | 71% |
| Ni–Br | 2.571 | 2 | 0.0032 | 0.0040 | 0.0065 | 0.0092 | 0.0135 | 0.0179 | 67% |
| Ni–Br | 2.586 | 2 | 0.0033 | 0.0043 | 0.0070 | 0.0101 | 0.0148 | 0.0195 | 65% |
| Ni–Br | 2.625 | 2 | 0.0034 | 0.0047 | 0.0077 | 0.0111 | 0.0163 | 0.0216 | 62% |
| Ni–Br | 2.628 | 2 | 0.0036 | 0.0051 | 0.0085 | 0.0122 | 0.0180 | 0.0238 | 61% |

Where a shell is narrow, a measurement sees its thermal σ² and the static variance of its lengths added together. By kind, and split at any gap of over 0.2 Å, these are:

| Pair | Contacts in the primitive cell | Mean length (Å) | Static variance (Å²) | Thermal σ² at 20 K (Å²) | At 300 K | Range of lengths (Å) | Range of σ² at 300 K |
| --- | --- | --- | --- | --- | --- | --- | --- |
| H–N | 8 | 1.020 | 0.0000 | 0.0052 | 0.0052 | 1.020 to 1.020 | 0.0052 to 0.0052 |
| H–Br | 30 | 3.274 | 0.0869 | 0.0221 | 0.0413 | 2.739 to 3.646 | 0.0285 to 0.0633 |
| Ni–N | 8 | 1.919 | 0.0009 | 0.0026 | 0.0032 | 1.883 to 1.965 | 0.0030 to 0.0033 |
| Br–N | 14 | 3.346 | 0.0466 | 0.0049 | 0.0144 | 3.060 to 3.698 | 0.0088 to 0.0254 |
| Ni–Br | 12 | 2.562 | 0.0040 | 0.0031 | 0.0094 | 2.451 to 2.628 | 0.0065 to 0.0122 |

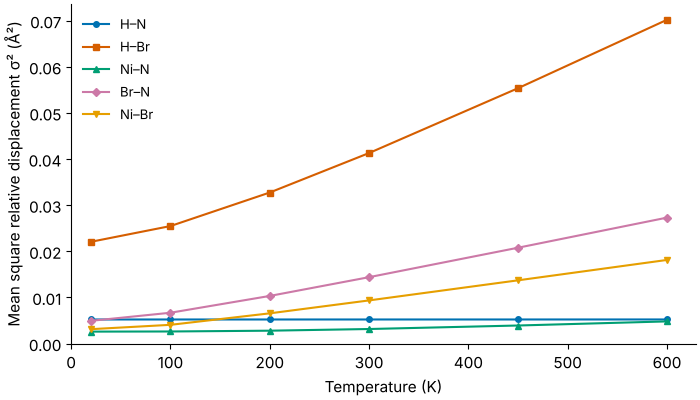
The mean σ² of each kind of near contact in S2. A stiff bond has a small value that rises slowly.

#### Pair distribution

Every pair within 13.5 Å adds a Gaussian of variance σ² at its distance. With ρᵢⱼ(r) the pairs of two elements per Å and per atom, each counted from both of its atoms, ρ the atoms per Å³ and w an element's weight, G(r) = Σ wᵢ·wⱼ·ρᵢⱼ(r)/(⟨w⟩²·r) − 4πr·ρ. Here ρ = 1/12.554. For X-rays w is taken as the atomic number, and for neutrons it is the natural element's scattering length in pymatgen's table. That length is negative for H, whose pairs with the other elements give negative peaks. At 300 K, in 1/Å²:

| r (Å) | X-rays | neutrons |
| --- | --- | --- |
| 1.20 | −1.20 | −1.60 |
| 1.30 | −1.30 | −1.27 |
| 1.40 | −1.40 | −1.21 |
| 1.50 | −1.50 | −0.93 |
| 1.60 | −1.60 | −0.77 |
| 1.70 | −1.69 | −1.06 |
| 1.80 | −1.35 | 1.69 |
| 1.90 | 0.49 | 15.18 |
| 2.00 | −0.95 | 5.48 |
| 2.10 | −2.03 | −1.96 |
| 2.20 | −2.11 | −3.39 |
| 2.30 | −1.59 | −5.37 |
| 2.40 | 1.21 | −5.37 |
| 2.50 | 4.81 | −1.86 |
| 2.60 | 4.53 | 1.53 |
| 2.70 | 1.15 | 1.83 |
| 2.80 | −1.64 | −2.03 |
| 2.90 | −2.44 | −4.17 |
| 3.00 | −1.98 | −2.44 |
| 3.10 | −0.62 | 1.32 |
| 3.20 | 0.16 | 2.94 |
| 3.30 | −0.81 | 0.58 |
| 3.40 | −0.87 | −0.88 |
| 3.50 | 0.94 | 0.19 |
| 3.60 | 3.30 | 2.39 |
| 3.70 | 5.03 | 4.88 |
| 3.80 | 4.06 | 5.27 |
| 3.90 | 0.97 | 1.42 |
| 4.00 | −1.43 | −2.01 |
| 4.10 | −2.21 | −3.16 |
| 4.20 | −1.83 | −3.50 |
| 4.30 | −0.93 | −2.75 |
| 4.40 | −0.35 | −0.98 |
| 4.50 | −0.51 | −0.05 |
| 4.60 | −1.56 | −1.40 |
| 4.70 | −2.38 | −2.07 |
| 4.80 | −2.29 | −1.14 |
| 4.90 | −2.09 | −0.74 |
| 5.00 | −1.64 | −1.37 |
| 5.10 | −0.30 | −1.50 |
| 5.20 | 0.90 | −1.26 |
| 5.30 | 0.69 | −2.25 |
| 5.40 | −0.74 | −4.59 |
| 5.50 | −1.75 | −5.82 |
| 5.60 | −1.06 | −4.11 |
| 5.70 | 0.64 | −1.21 |
| 5.80 | 2.30 | 1.33 |
| 5.90 | 2.93 | 3.02 |
| 6.00 | 2.37 | 3.73 |
| 6.10 | 1.76 | 4.30 |
| 6.20 | 1.37 | 4.36 |
| 6.30 | 0.89 | 3.32 |
| 6.40 | 0.41 | 1.86 |
| 6.50 | −0.20 | 0.74 |
| 6.60 | −0.96 | 0.27 |
| 6.70 | −1.55 | 0.26 |
| 6.80 | −1.70 | 0.40 |
| 6.90 | −1.74 | 0.20 |
| 7.00 | −1.40 | 0.44 |
| 7.10 | −0.07 | 1.88 |
| 7.20 | 1.27 | 2.77 |
| 7.30 | 1.61 | 2.16 |
| 7.40 | 1.45 | 1.35 |
| 7.50 | 1.08 | 1.02 |
| 7.60 | 0.16 | 0.67 |
| 7.70 | −0.60 | 0.51 |
| 7.80 | −0.27 | 1.02 |
| 7.90 | 0.34 | 1.21 |
| 8.00 | 0.37 | 0.12 |

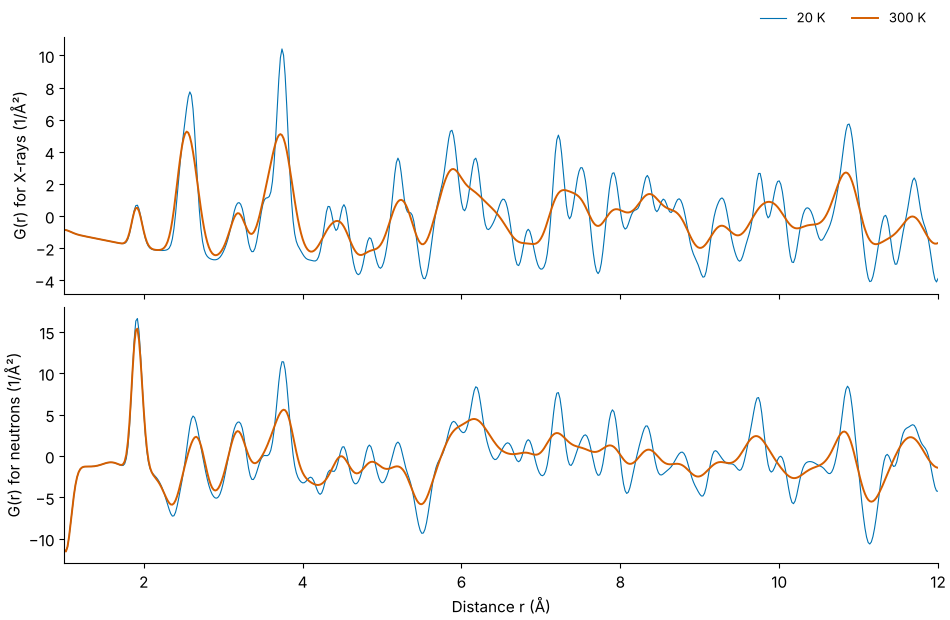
The reduced pair distribution function of S2 at 20 and 300 K, weighted for X-rays and for neutrons. The peaks' widths come from harmonic vibration alone, with no instrument's blur.

#### Kinetic energies and isotopes

An atom's kinetic energy K is half of its share of every mode's energy, and its mean force constant is its mass times its mean square angular frequency. K exceeds the classical 3kT/2 by an amount that, when hot, goes as the force constant over the mass, so among one element's sites the stiffest draws the heavy isotopes most. Modes too soft to count elsewhere are given their classical energy here. For a nominal isotope one unit heavier than the element's mean mass m, whether or not it has one, ln β = (K/kT − 3/2)/(m + 1), to first order in the mass. For the first site below at 300 K that is (160.992/25.852 − 1.5)/(1.01 + 1) = 2354.30×10⁻³. Between two phases at equilibrium the difference of their 1000 ln β is the vibrational part of the fractionation, per thousand. In the heaviest elements the nucleus's size matters more.

| Element | Atoms | Nearest neighbour (Å) | K at 20 K (meV) | K at 300 K | K at 600 K | Force constant (N/m) | 1000 ln β at 300 K | At 600 K |
| --- | --- | --- | --- | --- | --- | --- | --- | --- |
| H | 2 | 1.020 | 157.411 | 160.992 | 175.193 | 259 | 2354.30 | 940.43 |
| H | 2 | 1.020 | 159.988 | 163.244 | 176.925 | 263 | 2397.68 | 957.11 |
| H | 2 | 1.020 | 157.463 | 161.083 | 175.506 | 261 | 2356.07 | 943.45 |
| H | 2 | 1.020 | 159.173 | 162.408 | 176.183 | 261 | 2381.59 | 949.97 |
| N | 2 | 1.020 | 57.841 | 69.433 | 98.551 | 667 | 79.02 | 27.06 |
| N | 2 | 1.020 | 56.861 | 68.821 | 98.169 | 658 | 77.44 | 26.57 |
| Ni | 2 | 1.883 | 22.748 | 45.002 | 80.898 | 320 | 4.03 | 1.08 |
| Ni | 2 | 1.965 | 16.008 | 41.630 | 79.037 | 140 | 1.85 | 0.48 |
| Br | 2 | 2.512 | 11.654 | 40.065 | 78.205 | 82 | 0.62 | 0.16 |
| Br | 2 | 2.451 | 10.770 | 39.904 | 78.124 | 72 | 0.54 | 0.14 |

### Limits

As a test, six supercells were drawn from the harmonic phonons' own distribution of displacements, with zero-point motion. This is the rms force that the harmonic constants miss in them, as a share of the whole, at the first of 100, 300 and 600 K where it passes 40%. A large share need not shift an element's mean frequency much.

| T (K) | All atoms of S2 | H | N | Ni | Br |
| --- | --- | --- | --- | --- | --- |
| 100 | 40% | 40% | 41% | 19% | 22% |
| 300 | 44% | 45% | 45% | 24% | 33% |

The motion is harmonic, so the peaks are symmetric. These values have no error bar of their own. The potential has no spins, so magnetic order, its heat capacity and its coupling to the lattice are left out. In S2 44% of the rms force at 300 K isn't harmonic, so its values at that temperature and above are rough. For N in S2 41% of the rms force isn't harmonic at 100 K, so that element's motion is rough from there. No separate long-range electric term is added to the phonons, so the splitting of longitudinal from transverse optical modes is missing at Γ and rough near it. A shell ends at the widest gap in its distances that begins within 1.35 times the shortest. For loose contacts a small change of structure can move that end far, so their counts and means can't be compared between polymorphs. The H–Br contacts stop at 3.646 Å, and the next is at 3.905 Å. The Br–N contacts stop at 3.698 Å, and the next is at 4.060 Å. Hydrogen's ln β is rough, since it is first order in a mass that doubles.

## Optical properties of NiH2BrN in polymorph S2

It is one ordered structure, in space group P21.

#### Set-up

The cell has 20 atoms, and these vectors in Å, which fix the axes x, y and z and all fractional coordinates: a₁ = (3.7802, -0.0059, -0.0018); a₂ = (0.0106, 6.1579, -0.0090); a₃ = (0.0058, 1.6228, 10.7117). The ground state is that of r²SCAN+rVV10 in VASP, at 600 eV on a 6×4×2 mesh, with 128 valence electrons. A Hubbard U − J of 2.2 eV on the d shell of Ni is added, as calculated in VASP for this composition, chosen within the range tried to match HSE06's moment, and the structure is kept as it was relaxed, without a U and with the relaxation's own spins. The spins are in the lowest collinear order that was found for a cell of 20 atoms, with all parallel.

```
       N       E                     dE             d eps       ncg     rms          rms(c)
DAV:   1     0.274557095065E+04    0.27456E+04   -0.64353E+04 15200   0.369E+03
DAV:   2     0.387844863833E+03   -0.23577E+04   -0.21992E+04 16564   0.123E+03
DAV:   3    -0.130812024218E+03   -0.51866E+03   -0.47661E+03 18644   0.749E+02
DAV:   4    -0.210105882463E+03   -0.79294E+02   -0.74187E+02 18556   0.353E+02
DAV:   5    -0.220216525009E+03   -0.10111E+02   -0.96784E+01 18736   0.163E+02
DAV:   6    -0.221593267942E+03   -0.13767E+01   -0.13234E+01 18472   0.416E+01    0.465E+01
DAV:   7    -0.167449478410E+03    0.54144E+02   -0.21549E+02 16280   0.408E+02    0.224E+01
DAV:   8    -0.166910476603E+03    0.53900E+00   -0.19279E+01 16352   0.145E+02    0.121E+01
DAV:   9    -0.167416500870E+03   -0.50602E+00   -0.51691E+00 18176   0.691E+01    0.796E+00
DAV:  10    -0.167828131066E+03   -0.41163E+00   -0.23766E+00 18584   0.320E+01    0.448E+00
DAV:  11    -0.167986558128E+03   -0.15843E+00   -0.69683E-01 18616   0.385E+01    0.212E+00
DAV:  12    -0.168023559258E+03   -0.37001E-01   -0.26383E-01 18632   0.103E+01    0.115E+00
DAV:  13    -0.168014680784E+03    0.88785E-02   -0.24584E-02 16728   0.825E+00    0.682E-01
DAV:  14    -0.168013956574E+03    0.72421E-03   -0.21107E-02 18176   0.695E+00    0.219E-01
DAV:  15    -0.168014610106E+03   -0.65353E-03   -0.71737E-03 17600   0.135E+00    0.972E-02
DAV:  16    -0.168014877571E+03   -0.26746E-03   -0.70079E-04 18312   0.819E-01    0.571E-02
DAV:  17    -0.168014976785E+03   -0.99214E-04   -0.18107E-04 14360   0.460E-01    0.343E-02
DAV:  18    -0.168014995900E+03   -0.19115E-04   -0.19751E-04 14848   0.415E-01    0.213E-02
DAV:  19    -0.168015000855E+03   -0.49548E-05   -0.28856E-05  8952   0.246E-01
   1 F= -.16801500E+03 E0= -.16801500E+03  d E =-.729819E-19  mag=     4.0000
```

Its density was then held while many empty bands were found on other meshes. ε₂ is the sum of the squared dipoles of all the vertical transitions at each energy, integrated by tetrahedra, and ε₁ follows from it by the Kramers–Kronig relation. This treats electrons and holes as independent, so it has no excitons, no local fields and no transitions that need a phonon. These are the optical run's main settings.

```
ENCUT = 600
NBANDS = 151
ISMEAR = -5
SIGMA = 0.03
ISPIN = 2
LDAU = True
LDAUL = -1 -1 2 -1
LDAUU = 0.0 0.0 2.2 0.0
METAGGA = R2SCAN
LUSE_VDW = True
BPARAM = 11.95
CPARAM = 0.0093
ICHARG = 11
LOPTICS = True
OMEGAMAX = 120
NEDOS = 12001
CSHIFT = 1e-06
```

#### Convergence

On the 5×4×2 mesh VASP's real part begins with the static tensor:

```
  frequency dependent      REAL DIELECTRIC FUNCTION (independent particle, no local field effects) density-density
     E(ev)        X           Y           Z          XY          YZ          ZX
    0.000000    4.485095    4.209607    4.547113    0.000577   -0.219690   -0.000064
```

On the 7×5×3 mesh VASP's real part begins with the static tensor:

```
  frequency dependent      REAL DIELECTRIC FUNCTION (independent particle, no local field effects) density-density
     E(ev)        X           Y           Z          XY          YZ          ZX
    0.000000    4.494722    4.231659    4.569771    0.000144   -0.222330   -0.001387
```

| Mesh | Distinct points | Bands | Complete to (eV) | Least direct gap (eV) | ε₁(0) along x | Along y | Along z | Mean |
| --- | --- | --- | --- | --- | --- | --- | --- | --- |
| 5×4×2 | 22 | 152 | 26.91 | 2.112 | 4.485 | 4.210 | 4.547 | 4.414 |
| 7×5×3 | 53 | 160 | 27.66 | 2.147 | 4.495 | 4.232 | 4.570 | 4.432 |

A run is complete up to its top band's lowest level, measured from the valence top. VASP rounds the number of bands up to suit its processors, so two meshes can have unlike numbers. The finer mesh is the one used from here on. As a check, the static limit was also summed directly from the dipoles at the mesh's points, as ε = 1 + (8π e²/V) Σ w r²/ΔE, where r² is the squared dipole as a mean over x, y and z, with e² = 14.400 eV Å, V = 249.40 Å³ and w each point's weight with its spins. That gives 4.426, against 4.432 from VASP. Up to 24 eV, where both runs are complete, this sum is 4.370 on the coarser mesh and 4.366 on the finer. The table shows how this sum and the oscillator strengths build up with the transitions' energy.

| Up to (eV) | ε₁(0) so far | Electrons' worth of strength |
| --- | --- | --- |
| 3 | 1.104 | 0.13 |
| 4 | 1.375 | 0.74 |
| 5 | 1.790 | 2.29 |
| 6 | 2.240 | 4.75 |
| 7 | 2.509 | 6.79 |
| 8 | 2.796 | 9.73 |
| 9 | 3.067 | 13.26 |
| 10 | 3.312 | 17.28 |
| 12 | 3.726 | 26.26 |
| 14 | 3.984 | 34.02 |
| 16 | 4.141 | 40.36 |
| 18 | 4.235 | 45.21 |
| 20 | 4.294 | 49.09 |
| 22 | 4.337 | 52.46 |
| 24 | 4.366 | 55.23 |
| 26 | 4.387 | 57.60 |
| 28 | 4.402 | 59.62 |
| 30 | 4.412 | 61.13 |
| all | 4.426 | 66.72 |

A complete set of bands would give about the cell's 128 electrons, so 61 are missing, all in transitions above 27.66 eV. One electron's strength at the energy ΔE adds (4π e² ħ²/mV)/ΔE² = 5.53 eV²/ΔE² to the static permittivity. So the permittivity here is too low, by at most 61 × 5.53/27.66² = 0.44, and by less as far as those transitions lie higher.

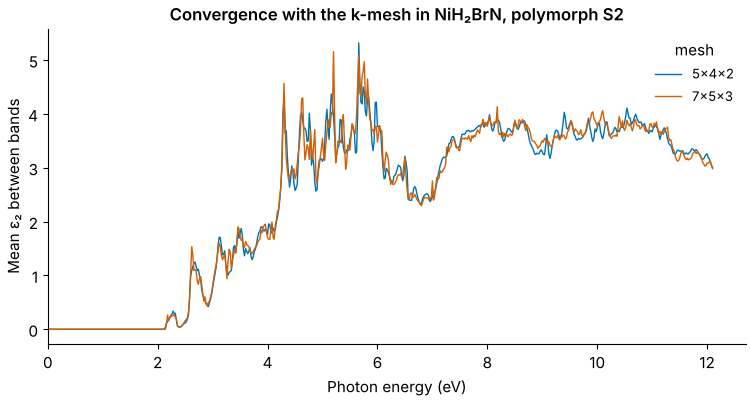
The mean ε₂ of transitions between bands on each k-mesh, as calculated, with no shift and no further smoothing.

#### The gap

The band edges were sought on the finer mesh and in a further run at the held density, at Γ and at the points where the band edges lay without a U. These are VASP's levels in eV round the gap, where the edges and the least direct gap lie.

```
 spin component 2
 k-point     2 :       0.5000    0.0000    0.0000
  band No.  band energies     occupation
     61       2.0543      1.00000
     62       2.0567      1.00000
     63       4.3693      0.00000
     64       4.3714      0.00000
 spin component 2
 k-point     3 :       0.2500    0.0000    0.4999
  band No.  band energies     occupation
     61       1.9147      1.00000
     62       1.9857      1.00000
     63       4.1053      0.00000
     64       4.2120      0.00000
```

So r²SCAN+rVV10+U has the valence top at (0.5, 0, 0), spin 2 and the conduction bottom at (0.25, 0, 0.5), spin 2, and its gap is 4.1053 − 2.0567 = 2.049 eV. The least direct gap is 2.120 eV, at (0.25, 0, 0.5), spin 2.

A semilocal functional tends to make gaps too narrow, so the levels were calculated again in the hybrid HSE06, with no U. A gap needs fewer k-points than a spectrum does. It was run at 500 eV on a 4×2×2 mesh, with the points where the band edges lay without a U added at no weight where the mesh lacks them. r²SCAN+U was run first with the same settings and no rVV10, to give the starting orbitals and a gap to compare with.

```
 spin component 1
 k-point     1 :       0.0000    0.0000    0.0000
  band No.  band energies     occupation
     65       1.7846      1.00000
     66       2.0176      1.00000
     67       4.5827      0.00000
     68       5.2599      0.00000
 k-point     2 :       0.2500    0.0000    0.0000
  band No.  band energies     occupation
     65       1.9319      1.00000
     66       1.9976      1.00000
     67       4.7990      0.00000
     68       5.1236      0.00000
 k-point     3 :       0.5000    0.0000    0.0000
  band No.  band energies     occupation
     65       2.0560      1.00000
     66       2.0594      1.00000
     67       4.9586      0.00000
     68       4.9606      0.00000
 k-point     4 :       0.0000    0.5000    0.0000
  band No.  band energies     occupation
     65       1.7940      1.00000
     66       2.0333      1.00000
     67       4.6533      0.00000
     68       5.1272      0.00000
 k-point     5 :       0.2500    0.5000    0.0000
  band No.  band energies     occupation
     65       1.9316      1.00000
     66       2.0516      1.00000
     67       4.8460      0.00000
     68       5.1183      0.00000
 k-point     6 :       0.5000    0.5000    0.0000
  band No.  band energies     occupation
     65       2.0350      1.00000
     66       2.0380      1.00000
     67       5.0344      0.00000
     68       5.0366      0.00000
 k-point     7 :       0.0000    0.0000    0.5000
  band No.  band energies     occupation
     65       1.7942      1.00000
     66       1.9969      1.00000
     67       4.5992      0.00000
     68       5.1730      0.00000
 k-point     8 :       0.2500    0.0000    0.5000
  band No.  band energies     occupation
     65       1.9317      1.00000
     66       2.0132      1.00000
     67       4.7467      0.00000
     68       5.1638      0.00000
 k-point     9 :       0.5000    0.0000    0.5000
  band No.  band energies     occupation
     65       2.0553      1.00000
     66       2.0586      1.00000
     67       4.9821      0.00000
     68       4.9840      0.00000
 k-point    10 :       0.0000    0.5000    0.5000
  band No.  band energies     occupation
     65       1.7674      1.00000
     66       2.0496      1.00000
     67       4.5783      0.00000
     68       5.2886      0.00000
 k-point    11 :       0.2500    0.5000    0.5000
  band No.  band energies     occupation
     65       1.9392      1.00000
     66       2.0329      1.00000
     67       4.8206      0.00000
     68       5.0713      0.00000
 k-point    12 :       0.5000    0.5000    0.5000
  band No.  band energies     occupation
     65       2.0396      1.00000
     66       2.0427      1.00000
     67       5.0007      0.00000
     68       5.0030      0.00000
 spin component 2
 k-point     1 :       0.0000    0.0000    0.0000
  band No.  band energies     occupation
     61       1.7790      1.00000
     62       2.0251      1.00000
     63       4.3345      0.00000
     64       4.4317      0.00000
 k-point     2 :       0.2500    0.0000    0.0000
  band No.  band energies     occupation
     61       1.9258      1.00000
     62       2.0055      1.00000
     63       4.1987      0.00000
     64       4.2041      0.00000
 k-point     3 :       0.5000    0.0000    0.0000
  band No.  band energies     occupation
     61       2.0698      1.00000
     62       2.0728      1.00000
     63       4.3859      0.00000
     64       4.3882      0.00000
 k-point     4 :       0.0000    0.5000    0.0000
  band No.  band energies     occupation
     61       1.7791      1.00000
     62       2.0283      1.00000
     63       4.3726      0.00000
     64       4.3848      0.00000
 k-point     5 :       0.2500    0.5000    0.0000
  band No.  band energies     occupation
     61       1.9044      1.00000
     62       2.0104      1.00000
     63       4.1594      0.00000
     64       4.1961      0.00000
 k-point     6 :       0.5000    0.5000    0.0000
  band No.  band energies     occupation
     61       2.0468      1.00000
     62       2.0498      1.00000
     63       4.4072      0.00000
     64       4.4095      0.00000
 k-point     7 :       0.0000    0.0000    0.5000
  band No.  band energies     occupation
     61       1.8009      1.00000
     62       2.0034      1.00000
     63       4.3549      0.00000
     64       4.4189      0.00000
 k-point     8 :       0.2500    0.0000    0.5000
  band No.  band energies     occupation
     61       1.9298      1.00000
     62       2.0035      1.00000
     63       4.1268      0.00000
     64       4.2298      0.00000
 k-point     9 :       0.5000    0.0000    0.5000
  band No.  band energies     occupation
     61       2.0688      1.00000
     62       2.0718      1.00000
     63       4.4129      0.00000
     64       4.4155      0.00000
 k-point    10 :       0.0000    0.5000    0.5000
  band No.  band energies     occupation
     61       1.7543      1.00000
     62       2.0415      1.00000
     63       4.3274      0.00000
     64       4.3585      0.00000
 k-point    11 :       0.2500    0.5000    0.5000
  band No.  band energies     occupation
     61       1.9094      1.00000
     62       2.0102      1.00000
     63       4.1879      0.00000
     64       4.2270      0.00000
 k-point    12 :       0.5000    0.5000    0.5000
  band No.  band energies     occupation
     61       2.0480      1.00000
     62       2.0510      1.00000
     63       4.4053      0.00000
     64       4.4077      0.00000
```

Its gap is 4.1268 − 2.0728 = 2.054 eV, and its least direct gap among these few points 2.123 eV. The hybrid then took these settings and cycles.

```
ENCUT = 500
NBANDS = 76
ISPIN = 2
GGA = PE
LHFCALC = True
HFSCREEN = 0.20787
PRECFOCK = Fast
```

```
       N       E                     dE             d eps       ncg     rms          rms(c)
DAV:   1    -0.113740219922E+03   -0.11374E+03   -0.15350E+00  6860   0.320E+01    0.102E+00
DAV:   2    -0.113761323947E+03   -0.21104E-01   -0.23463E-01  6800   0.115E+01    0.564E-01
DAV:   3    -0.113763583731E+03   -0.22598E-02   -0.35007E-02  6636   0.484E+00    0.411E-01
DAV:   4    -0.113762130362E+03    0.14534E-02   -0.38110E-03  4296   0.258E+00    0.305E-01
DAV:   5    -0.113761025335E+03    0.11050E-02   -0.93118E-04  3092   0.120E+00    0.227E-01
DAV:   6    -0.113760665509E+03    0.35983E-03   -0.21150E-03  3372   0.788E-01    0.164E-01
DAV:   7    -0.113760634780E+03    0.30729E-04   -0.14408E-03  2936   0.666E-01
   1 F= -.11376063E+03 E0= -.11376063E+03  d E =-.273770E-22  mag=     4.0000
```

These are its levels at every point that was run.

```
 spin component 1
 k-point     1 :       0.0000    0.0000    0.0000
  band No.  band energies     occupation
     65       0.9915      1.00000
     66       1.0761      1.00000
     67       5.2144      0.00000
     68       5.8033      0.00000
 k-point     2 :       0.2500    0.0000    0.0000
  band No.  band energies     occupation
     65       0.9999      1.00000
     66       1.0319      1.00000
     67       5.4688      0.00000
     68       5.7670      0.00000
 k-point     3 :       0.5000    0.0000    0.0000
  band No.  band energies     occupation
     65       1.0205      1.00000
     66       1.0230      1.00000
     67       5.6125      0.00000
     68       5.6150      0.00000
 k-point     4 :       0.0000    0.5000    0.0000
  band No.  band energies     occupation
     65       0.9294      1.00000
     66       1.0873      1.00000
     67       5.3035      0.00000
     68       5.7477      0.00000
 k-point     5 :       0.2500    0.5000    0.0000
  band No.  band energies     occupation
     65       0.9703      1.00000
     66       1.1607      1.00000
     67       5.5280      0.00000
     68       5.7726      0.00000
 k-point     6 :       0.5000    0.5000    0.0000
  band No.  band energies     occupation
     65       1.0318      1.00000
     66       1.0346      1.00000
     67       5.7166      0.00000
     68       5.7192      0.00000
 k-point     7 :       0.0000    0.0000    0.5000
  band No.  band energies     occupation
     65       0.9859      1.00000
     66       1.0210      1.00000
     67       5.2317      0.00000
     68       5.7821      0.00000
 k-point     8 :       0.2500    0.0000    0.5000
  band No.  band energies     occupation
     65       0.9134      1.00000
     66       1.1023      1.00000
     67       5.4034      0.00000
     68       5.8168      0.00000
 k-point     9 :       0.5000    0.0000    0.5000
  band No.  band energies     occupation
     65       1.0214      1.00000
     66       1.0239      1.00000
     67       5.6411      0.00000
     68       5.6434      0.00000
 k-point    10 :       0.0000    0.5000    0.5000
  band No.  band energies     occupation
     65       0.7569      1.00000
     66       1.1250      1.00000
     67       5.2180      0.00000
     68       5.9467      0.00000
 k-point    11 :       0.2500    0.5000    0.5000
  band No.  band energies     occupation
     65       1.0710      1.00000
     66       1.1189      1.00000
     67       5.5007      0.00000
     68       5.7085      0.00000
 k-point    12 :       0.5000    0.5000    0.5000
  band No.  band energies     occupation
     65       1.0214      1.00000
     66       1.0229      1.00000
     67       5.6725      0.00000
     68       5.6752      0.00000
 spin component 2
 k-point     1 :       0.0000    0.0000    0.0000
  band No.  band energies     occupation
     61       0.7189      1.00000
     62       1.0590      1.00000
     63       4.7090      0.00000
     64       4.8174      0.00000
 k-point     2 :       0.2500    0.0000    0.0000
  band No.  band energies     occupation
     61       0.8658      1.00000
     62       0.9878      1.00000
     63       4.5512      0.00000
     64       4.5641      0.00000
 k-point     3 :       0.5000    0.0000    0.0000
  band No.  band energies     occupation
     61       1.0211      1.00000
     62       1.0232      1.00000
     63       4.7800      0.00000
     64       4.7820      0.00000
 k-point     4 :       0.0000    0.5000    0.0000
  band No.  band energies     occupation
     61       0.7533      1.00000
     62       1.0616      1.00000
     63       4.7521      0.00000
     64       4.7619      0.00000
 k-point     5 :       0.2500    0.5000    0.0000
  band No.  band energies     occupation
     61       0.8459      1.00000
     62       1.0042      1.00000
     63       4.5270      0.00000
     64       4.5526      0.00000
 k-point     6 :       0.5000    0.5000    0.0000
  band No.  band energies     occupation
     61       0.9950      1.00000
     62       0.9971      1.00000
     63       4.8009      0.00000
     64       4.8032      0.00000
 k-point     7 :       0.0000    0.0000    0.5000
  band No.  band energies     occupation
     61       0.7584      1.00000
     62       1.0072      1.00000
     63       4.7265      0.00000
     64       4.8110      0.00000
 k-point     8 :       0.2500    0.0000    0.5000
  band No.  band energies     occupation
     61       0.8744      1.00000
     62       0.9862      1.00000
     63       4.4714      0.00000
     64       4.5970      0.00000
 k-point     9 :       0.5000    0.0000    0.5000
  band No.  band energies     occupation
     61       1.0203      1.00000
     62       1.0224      1.00000
     63       4.8125      0.00000
     64       4.8152      0.00000
 k-point    10 :       0.0000    0.5000    0.5000
  band No.  band energies     occupation
     61       0.6977      1.00000
     62       1.0933      1.00000
     63       4.6879      0.00000
     64       4.7462      0.00000
 k-point    11 :       0.2500    0.5000    0.5000
  band No.  band energies     occupation
     61       0.8529      1.00000
     62       1.0035      1.00000
     63       4.5347      0.00000
     64       4.5886      0.00000
 k-point    12 :       0.5000    0.5000    0.5000
  band No.  band energies     occupation
     61       0.9975      1.00000
     62       0.9996      1.00000
     63       4.8023      0.00000
     64       4.8046      0.00000
```

The valence top lies at (0.25, 0.5, 0) in spin 1 and the conduction bottom at (0.25, 0, 0.5) in spin 2, so the gap is 4.4714 − 1.1607 = 3.311 eV. Among these points the least direct gap is 3.485 eV, at (0.25, 0, 0.5). At the same settings the hybrid thus changes the gap by +1.257 eV. Those settings, with no rVV10, a lower cutoff and fewer points, take the gap from r²SCAN+rVV10+U's 2.049 to 2.054 eV, which no error bar here covers. Against the gap of the spectrum's own bands, HSE06's lies 3.3107 − 2.0486 = 1.2621 eV higher. Moving all their empty levels up by that puts their least direct gap at 2.120 + 1.262 = 3.38 eV.

These are the gaps within each spin, from the levels of those two runs.

| Spin | r²SCAN+U (eV) | HSE06 (eV) | Change |
| --- | --- | --- | --- |
| 1 | 2.518 | 4.054 | +1.536 |
| 2 | 2.054 | 3.378 | +1.324 |

So one shift doesn't suit every transition. The table of error bars also has the values with all of them moved by 1.536 eV, which shows what that could do to the permittivity and index, and doesn't apply to the edge.

For an error bar both were run again on a 3×2×1 mesh. First r²SCAN+U, then HSE06:

```
 spin component 2
 k-point     5 :       0.5000    0.0000    0.0000
  band No.  band energies     occupation
     61       2.0713      1.00000
     62       2.0740      1.00000
     63       4.3820      0.00000
     64       4.3844      0.00000
 spin component 2
 k-point     6 :       0.2500    0.0000    0.4999
  band No.  band energies     occupation
     61       1.9314      1.00000
     62       2.0049      1.00000
     63       4.1230      0.00000
     64       4.2256      0.00000
```

```
 spin component 1
 k-point     4 :       0.3333    0.5000    0.0000
  band No.  band energies     occupation
     65       1.0205      1.00000
     66       1.1195      1.00000
     67       5.6089      0.00000
     68       5.7707      0.00000
 spin component 2
 k-point     6 :       0.2500    0.0000    0.4999
  band No.  band energies     occupation
     61       0.8763      1.00000
     62       0.9877      1.00000
     63       4.4656      0.00000
     64       4.5911      0.00000
```

Here the gaps are 4.1230 − 2.0740 = 2.049 eV and 4.4656 − 1.1195 = 3.346 eV, so the hybrid's change is +1.297 eV. HSE06's gaps on the two meshes differ by |3.3107 − 3.3461| = 0.0354 eV.

Heavy atoms' orbitals make up part of the band edges, so r²SCAN+U was also run with spinors and spin–orbit coupling, self-consistently on a 3×2×1 mesh with the points where the band edges lay without a U added, and with the spins along z. Without the coupling it gave edges that are already printed above. These are the edges with it, where each level holds one electron.

```
 k-point     7 :       0.5000    0.0000    0.0000
  band No.  band energies     occupation
    125       2.0693      1.00000
    126       2.0697      1.00000
    127       2.1004      1.00000
    128       2.1009      1.00000
    129       4.3810      0.00000
    130       4.3838      0.00000
    131       4.5259      0.00000
    132       4.5295      0.00000
 k-point     8 :       0.2500    0.0000    0.4999
  band No.  band energies     occupation
    125       1.9250      1.00000
    126       1.9684      1.00000
    127       2.0190      1.00000
    128       2.0473      1.00000
    129       4.1231      0.00000
    130       4.2242      0.00000
    131       4.7193      0.00000
    132       4.7549      0.00000
```

The gap goes from 4.1230 − 2.0740 = 2.049 eV to 4.1231 − 2.1009 = 2.022 eV, a change of -0.027 eV. Added to HSE06's gap, that gives 3.28 eV. The spectrum below leaves the coupling out.

#### Which transitions are allowed

A transition's oscillator strength along an axis is f = ΔE |r|² / (ħ²/2m), with r the dipole between its two states, read from VASP's file WAVEDER. It is added up over degenerate levels, for one spin. ħ²/2m is 3.810 eV Å². Here and below, physical constants are CODATA's. V1 is the highest filled band and C1 the lowest empty one. Here a transition counts as allowed if f reaches 0.05 along some axis, as forbidden if it stays under 0.001, and as weak in between. These are the lowest at the points of the further run, among those from at most the 11 highest filled bands to at most the 7 lowest empty ones, with r²SCAN+rVV10+U's own energies.

At (-0.286, -0.2, 0.333):

| ΔE (eV) | Spin | From | To | r² along x, y, z (Å²) | f along x | f along y | f along z | Kind |
| --- | --- | --- | --- | --- | --- | --- | --- | --- |
| 2.147 | 2 | V1 (Ni d 90%) | C1 (Ni d 90%) | 0.0038, 0.0106, 0.0105 | 0.0021 | 0.0060 | 0.0059 | weak |
| 2.208 | 2 | V2 (Ni d 91%) | C1 (Ni d 90%) | 0.0084, 0.0034, 0.0011 | 0.0049 | 0.0020 | 0.0006 | weak |
| 2.225 | 2 | V1 (Ni d 90%) | C2 (Ni d 89%) | 0.0012, 0.0004, 0.0052 | 0.0007 | 0.0002 | 0.0030 | weak |
| 2.286 | 2 | V2 (Ni d 91%) | C2 (Ni d 89%) | 0.0020, 0.0006, 0.0085 | 0.0012 | 0.0004 | 0.0051 | weak |
| 2.590 | 2 | V3 (Ni d 93%) | C1 (Ni d 90%) | 0.0298, 0.0038, 0.0018 | 0.0203 | 0.0026 | 0.0012 | weak |
| 2.604 | 2 | V4 (Ni d 92%) | C1 (Ni d 90%) | 0.0053, 0.0038, 0.0364 | 0.0036 | 0.0026 | 0.0249 | weak |
| 2.668 | 2 | V3 (Ni d 93%) | C2 (Ni d 89%) | 0.0010, 0.0025, 0.0242 | 0.0007 | 0.0017 | 0.0169 | weak |
| 2.679 | 2 | V5 (Ni d 94%) | C1 (Ni d 90%) | 0.0076, 0.0110, 0.0061 | 0.0054 | 0.0077 | 0.0043 | weak |
| 2.682 | 2 | V4 (Ni d 92%) | C2 (Ni d 89%) | 0.0289, 0.0010, 0.0040 | 0.0204 | 0.0007 | 0.0029 | weak |
| 2.698 | 2 | V1 (Ni d 90%) | C3 (Ni d 81%) | 0.0050, 0.0079, 0.0037 | 0.0035 | 0.0056 | 0.0026 | weak |
| 2.740 | 2 | V6 (Ni d 94%) | C1 (Ni d 90%) | 0.0020, 0.0014, 0.0007 | 0.0014 | 0.0010 | 0.0005 | weak |
| 2.748 | 2 | V1 (Ni d 90%) | C4 (Ni d 78%) | 0.0026, 0.0006, 0.0010 | 0.0019 | 0.0004 | 0.0007 | weak |

At (0.5, 0, 0):

| ΔE (eV) | Spin | From | To | r² along x, y, z (Å²) | f along x | f along y | f along z | Kind |
| --- | --- | --- | --- | --- | --- | --- | --- | --- |
| 2.313 | 2 | V1 (Ni d 91%) | C1 (Ni d 88%) | 0.0002, 0.0010, 0.0104 | 0.0001 | 0.0006 | 0.0063 | weak |
| 2.315 | 2 | V1 (Ni d 91%) | C2 (Ni d 88%) | 0.0049, 0.0007, 0.0023 | 0.0030 | 0.0004 | 0.0014 | weak |
| 2.315 | 2 | V2 (Ni d 91%) | C1 (Ni d 88%) | 0.0048, 0.0007, 0.0024 | 0.0029 | 0.0004 | 0.0014 | weak |
| 2.317 | 2 | V2 (Ni d 91%) | C2 (Ni d 88%) | 0.0002, 0.0010, 0.0105 | 0.0001 | 0.0006 | 0.0064 | weak |
| 2.446 | 2 | V1 (Ni d 91%) | C3 (Ni d 82%) | 0.0010, 0.0021, 0.0041 | 0.0006 | 0.0013 | 0.0026 | weak |
| 2.448 | 2 | V1 (Ni d 91%) | C4 (Ni d 82%) | 0.0000, 0.0001, 0.0016 | 0.0000 | 0.0001 | 0.0010 | weak |
| 2.448 | 2 | V2 (Ni d 91%) | C3 (Ni d 82%) | 0.0000, 0.0001, 0.0015 | 0.0000 | 0.0001 | 0.0010 | forbidden |
| 2.451 | 2 | V2 (Ni d 91%) | C4 (Ni d 82%) | 0.0010, 0.0021, 0.0041 | 0.0007 | 0.0013 | 0.0026 | weak |
| 2.815 | 2 | V3 (Ni d 93%) | C1 (Ni d 88%) | 0.0000, 0.0023, 0.0008 | 0.0000 | 0.0017 | 0.0006 | weak |
| 2.817 | 2 | V3 (Ni d 93%) | C2 (Ni d 88%) | 0.0041, 0.0060, 0.0012 | 0.0031 | 0.0044 | 0.0009 | weak |
| 2.817 | 2 | V4 (Ni d 93%) | C1 (Ni d 88%) | 0.0042, 0.0060, 0.0012 | 0.0031 | 0.0044 | 0.0009 | weak |
| 2.819 | 2 | V4 (Ni d 93%) | C2 (Ni d 88%) | 0.0000, 0.0023, 0.0008 | 0.0000 | 0.0017 | 0.0006 | weak |

At (0.25, 0, 0.5):

| ΔE (eV) | Spin | From | To | r² along x, y, z (Å²) | f along x | f along y | f along z | Kind |
| --- | --- | --- | --- | --- | --- | --- | --- | --- |
| 2.120 | 2 | V1 (Ni d 90%) | C1 (Ni d 90%) | 0.0000, 0.0214, 0.0106 | 0.0000 | 0.0119 | 0.0059 | weak |
| 2.191 | 2 | V2 (Ni d 91%) | C1 (Ni d 90%) | 0.0113, 0.0000, 0.0000 | 0.0065 | 0.0000 | 0.0000 | weak |
| 2.226 | 2 | V1 (Ni d 90%) | C2 (Ni d 89%) | 0.0057, 0.0000, 0.0000 | 0.0033 | 0.0000 | 0.0000 | weak |
| 2.297 | 2 | V2 (Ni d 91%) | C2 (Ni d 89%) | 0.0000, 0.0013, 0.0206 | 0.0000 | 0.0008 | 0.0124 | weak |
| 2.566 | 2 | V3 (Ni d 95%) | C1 (Ni d 90%) | 0.0177, 0.0000, 0.0000 | 0.0120 | 0.0000 | 0.0000 | weak |
| 2.578 | 2 | V4 (Ni d 92%) | C1 (Ni d 90%) | 0.0001, 0.0184, 0.0297 | 0.0000 | 0.0125 | 0.0201 | weak |
| 2.653 | 2 | V5 (Ni d 93%) | C1 (Ni d 90%) | 0.0169, 0.0000, 0.0000 | 0.0118 | 0.0000 | 0.0000 | weak |
| 2.672 | 2 | V3 (Ni d 95%) | C2 (Ni d 89%) | 0.0001, 0.0055, 0.0072 | 0.0001 | 0.0039 | 0.0051 | weak |
| 2.685 | 2 | V4 (Ni d 92%) | C2 (Ni d 89%) | 0.0284, 0.0000, 0.0000 | 0.0200 | 0.0000 | 0.0000 | weak |
| 2.713 | 2 | V6 (Ni d 93%) | C1 (Ni d 90%) | 0.0000, 0.0020, 0.0006 | 0.0000 | 0.0014 | 0.0004 | weak |
| 2.722 | 1 | V1 (Ni d 86%) | C1 (Ni d 70% and N p 14%) | 0.0406, 0.0000, 0.0000 | 0.0290 | 0.0000 | 0.0000 | weak |
| 2.724 | 2 | V1 (Ni d 90%) | C3 (Ni d 75%) | 0.0180, 0.0000, 0.0000 | 0.0129 | 0.0000 | 0.0000 | weak |

At Γ:

| ΔE (eV) | Spin | From | To | r² along x, y, z (Å²) | f along x | f along y | f along z | Kind |
| --- | --- | --- | --- | --- | --- | --- | --- | --- |
| 2.311 | 2 | V1 (Ni d 84%) | C1 (Ni d 84% and Br p 14%) | 0.0530, 0.0000, 0.0000 | 0.0321 | 0.0000 | 0.0000 | weak |
| 2.409 | 2 | V1 (Ni d 84%) | C2 (Ni d 83% and Br p 15%) | 0.0000, 0.0001, 0.0035 | 0.0000 | 0.0001 | 0.0022 | weak |
| 2.555 | 1 | V1 (Ni d 84%) | C1 (Ni d 72% and N p 12%) | 0.2845, 0.0000, 0.0000 | 0.1908 | 0.0000 | 0.0000 | allowed |
| 2.557 | 2 | V2 (Ni d 91%) | C1 (Ni d 84% and Br p 14%) | 0.0000, 0.0003, 0.0091 | 0.0000 | 0.0002 | 0.0061 | weak |
| 2.568 | 2 | V1 (Ni d 84%) | C3 (Ni d 77%) | 0.0000, 0.0081, 0.0083 | 0.0000 | 0.0054 | 0.0056 | weak |
| 2.586 | 2 | V1 (Ni d 84%) | C4 (Ni d 72% and N p 12%) | 0.2403, 0.0000, 0.0000 | 0.1631 | 0.0000 | 0.0000 | allowed |
| 2.654 | 2 | V2 (Ni d 91%) | C2 (Ni d 83% and Br p 15%) | 0.0320, 0.0000, 0.0000 | 0.0223 | 0.0000 | 0.0000 | weak |
| 2.785 | 1 | V2 (Ni d 83%) | C1 (Ni d 72% and N p 12%) | 0.0000, 0.0001, 0.0004 | 0.0000 | 0.0001 | 0.0003 | forbidden |
| 2.806 | 2 | V1 (Ni d 84%) | C5 (Ni d 81%) | 0.0106, 0.0000, 0.0000 | 0.0078 | 0.0000 | 0.0000 | weak |
| 2.813 | 2 | V3 (Ni d 90%) | C1 (Ni d 84% and Br p 14%) | 0.0158, 0.0000, 0.0000 | 0.0117 | 0.0000 | 0.0000 | weak |
| 2.814 | 2 | V2 (Ni d 91%) | C3 (Ni d 77%) | 0.0139, 0.0000, 0.0000 | 0.0103 | 0.0000 | 0.0000 | weak |
| 2.832 | 2 | V2 (Ni d 91%) | C4 (Ni d 72% and N p 12%) | 0.0000, 0.0293, 0.0002 | 0.0000 | 0.0218 | 0.0002 | weak |

The lowest transition, at (0.25, 0, 0.5), goes from Ni d 90% to Ni d 90%. It is weak, with f = 0.012 along y. The lowest allowed one at the points listed lies 0.435 eV higher, at Γ.

#### The spectrum

These are rows of VASP's imaginary part, every 0.1 eV and then every 0.5, on the 7×5×3 mesh, from just under the gap, before any shift.

```
  frequency dependent IMAGINARY DIELECTRIC FUNCTION (independent particle, no local field effects) density-density
     E(ev)      X         Y         Z        XY        YZ        ZX
    1.900000    0.000000    0.000000    0.000000    0.000000    0.000000    0.000000
    2.000000    0.000000    0.000000    0.000000    0.000000    0.000000    0.000000
    2.100000    0.000000    0.000000    0.000000    0.000000    0.000000    0.000000
    2.200000    0.256434    0.068067    0.038634   -0.000299   -0.018600   -0.001190
    2.300000    0.465647    0.155566    0.237621    0.000987    0.006705    0.004163
    2.400000    0.056668    0.009495    0.049750    0.000090   -0.008532   -0.000212
    2.500000    0.335163    0.057016    0.086195   -0.000554   -0.025730   -0.000364
    2.600000    2.510188    0.255528    0.348701   -0.013599    0.013325   -0.007143
    2.700000    2.079026    0.362560    0.946306   -0.005590   -0.045764    0.006647
    2.800000    1.255867    0.416951    0.969365   -0.000028   -0.062973   -0.030273
    2.900000    0.568079    0.357904    0.309743    0.008584   -0.036178   -0.001667
    3.000000    0.798482    0.566390    1.062567    0.006780   -0.237441   -0.000456
    3.100000    1.023813    1.072553    2.271765    0.001886   -0.441791    0.004645
    3.200000    0.969654    1.298386    1.765143   -0.001936   -0.546925   -0.004611
    3.300000    1.368166    0.985420    2.072939    0.014844   -0.526949   -0.009503
    3.400000    1.790597    0.889761    1.838734    0.003917   -0.153624   -0.039922
    3.500000    2.049528    0.786922    2.521877   -0.003147   -0.228634   -0.009017
    3.600000    2.267409    0.712478    1.967191    0.014008    0.078052    0.017109
    3.700000    2.137122    0.838807    1.297457    0.011841   -0.038508    0.022025
    3.800000    1.986162    1.408843    1.244294    0.027856   -0.217521    0.000295
    3.900000    2.046150    1.568604    1.706326   -0.011571   -0.245573   -0.003301
    4.000000    1.843271    1.275224    1.963450   -0.062892    0.187219   -0.032262
    4.100000    2.485464    0.876880    1.677701    0.042255    0.211714    0.066562
    4.200000    3.592911    0.840534    2.130808   -0.012288    0.000783   -0.000731
    4.300000    3.504906    5.012818    5.647843    0.018517   -2.872249   -0.040727
    4.400000    3.133734    2.507105    3.019227    0.019872   -1.070198   -0.070491
    4.500000    2.292819    2.734098    3.506603    0.004985   -0.984774    0.024096
    4.600000    2.698916    4.129697    4.223093   -0.042228   -0.871559    0.017691
    4.700000    2.921257    2.940184    3.950234   -0.014393   -0.333392   -0.007953
    4.800000    2.705816    3.067900    4.247229   -0.007589   -0.529909    0.052080
    4.900000    2.084029    2.250088    3.682413    0.011633   -0.777560   -0.024470
    5.000000    3.998270    3.032920    3.834673    0.001952   -0.747712    0.010932
    5.100000    3.788237    3.544309    4.620943    0.018611   -1.294354    0.018994
    5.200000    4.892134    5.605724    7.840590   -0.092751   -1.498077   -0.024939
    5.300000    4.100318    3.085439    3.108144    0.031364   -0.143894    0.014996
    5.400000    3.111148    3.461588    3.766525    0.061997   -1.286022    0.052078
    5.500000    2.860504    2.796069    3.904744    0.010761   -0.573221   -0.002474
    5.600000    2.587148    3.816284    4.516273    0.004299   -1.488935    0.016009
    5.700000    2.645608    4.677631    5.506446   -0.009194   -1.991984    0.017645
    5.800000    3.030971    4.694546    4.597858    0.006471   -1.709536   -0.011629
    5.900000    2.838471    3.869606    3.781978    0.028117   -1.046869   -0.014404
    6.000000    3.181526    3.334887    3.771362   -0.025976   -0.439596   -0.002696
    6.100000    2.617901    3.214501    3.568590    0.004796   -0.697608   -0.010285
    6.200000    2.761740    3.152702    3.585503   -0.037702   -0.898333    0.036606
    6.300000    2.464548    2.692081    2.854976   -0.019149   -0.440527   -0.013102
    6.400000    2.702331    2.898189    2.944452    0.013502   -0.106440   -0.010079
    6.500000    2.941449    3.409331    3.438502   -0.004227    0.368748   -0.027745
    6.600000    2.211290    2.657361    2.700778    0.016437   -0.359521   -0.012067
    6.700000    2.278766    2.643531    2.443801    0.018606   -0.062628    0.000440
    6.800000    2.224634    2.264246    2.331684    0.011544    0.003352    0.009061
    6.900000    2.286534    2.538133    2.287490    0.008995    0.006078    0.010577
    7.000000    2.677433    3.384047    3.190750    0.083121   -0.711963   -0.091278
    7.100000    2.700286    3.015348    2.671668    0.031591    0.057592    0.014996
    7.200000    2.859479    3.267630    2.762774   -0.007047    0.068241   -0.002548
    7.300000    3.135463    3.824828    2.951993    0.002915    0.115422   -0.012002
    7.400000    3.306456    4.285084    2.917684   -0.000605    0.149783   -0.002319
    7.500000    3.329603    3.580014    2.910785    0.024419    0.216746    0.008791
    7.600000    3.581940    4.056638    3.055557   -0.018793    0.134494    0.017240
    7.700000    3.663563    3.604089    3.154836    0.000421    0.173593   -0.004089
    7.800000    3.944737    3.846305    3.131649   -0.013706    0.425911   -0.004555
    7.900000    4.224564    3.756038    3.284349    0.048340    0.422082    0.036408
    8.000000    4.160521    3.700324    3.412241   -0.037269    0.202603   -0.014859
    8.100000    4.201747    3.607861    3.564840   -0.036160    0.021284   -0.009148
    8.200000    4.312187    3.504579    3.192502   -0.045094    0.036282   -0.005663
    8.300000    4.108152    3.392436    3.082134   -0.006112    0.099854    0.024270
    8.400000    4.124779    3.449421    3.391131    0.009524    0.176755   -0.015450
    8.500000    4.349845    3.643061    3.733715    0.024970    0.333083   -0.016830
    8.600000    4.116189    3.732400    3.660786   -0.024670    0.348851   -0.027585
    8.700000    4.002273    3.703285    3.358953   -0.006597    0.359341   -0.018129
    8.800000    3.657860    3.543150    3.464084   -0.012453    0.338907    0.016396
    8.900000    3.576726    3.205384    3.466447    0.014961    0.109981    0.037542
    9.000000    3.877475    3.244247    3.403288    0.001474   -0.019562    0.014966
    9.100000    3.700957    3.226677    3.337617   -0.020025    0.087103   -0.000557
    9.200000    3.861023    3.331238    3.287907   -0.013333    0.122093    0.007418
    9.300000    3.873584    3.422129    3.277371   -0.016007    0.175596    0.003353
    9.400000    3.706173    3.501177    3.525763    0.006068    0.047090   -0.007846
    9.500000    3.810363    3.631046    3.896143    0.008634    0.069590    0.010672
    9.600000    3.727844    3.464513    3.718153   -0.019047    0.137616   -0.005230
    9.700000    3.754171    3.676557    3.732035    0.001496    0.351828    0.040036
    9.800000    3.810215    3.520274    3.840061   -0.022636    0.426077    0.011288
    9.900000    4.006963    3.863362    4.227571   -0.019371    0.368503    0.017572
   10.000000    4.139769    3.495352    3.611313   -0.003912    0.191591   -0.014683
   10.100000    4.342483    3.938441    3.930428   -0.003616    0.290347   -0.009517
   10.200000    4.044122    3.551252    3.589628   -0.009109    0.214222    0.018697
   10.300000    3.708145    3.343017    3.754136    0.010017    0.330729   -0.027392
   10.400000    3.899365    3.980739    4.013066   -0.033516    0.369749    0.027019
   10.500000    3.625341    3.636057    3.785612   -0.016545    0.301829   -0.011605
   10.600000    4.108628    3.548507    3.910292   -0.035633    0.237292   -0.009205
   10.700000    3.864654    3.584373    4.144636    0.029132    0.240091    0.024296
   10.800000    3.743596    3.560231    3.920216    0.013893    0.146872   -0.023882
   10.900000    3.629622    3.623190    3.904766    0.006492   -0.011909   -0.000061
   11.000000    3.756511    3.702334    3.850778   -0.012421    0.223288   -0.005897
   11.100000    3.655049    3.629358    3.683563    0.009721    0.213414    0.007242
   11.200000    3.627646    3.594934    3.581883    0.002346    0.115677    0.008897
   11.300000    3.486256    3.648547    3.562180    0.001311    0.229025    0.019688
   11.400000    3.331093    3.427198    3.211388    0.004498    0.224655    0.017132
   11.500000    3.177157    3.211690    3.137778   -0.011870    0.209628    0.005088
   11.600000    3.098431    3.291831    3.172379   -0.005803    0.344015   -0.008450
   11.700000    3.006147    3.207971    3.242166    0.002115    0.283679   -0.013361
   11.800000    3.200081    3.178419    3.375525    0.003671    0.262470    0.002914
   11.900000    3.257616    3.036014    3.227933    0.003144    0.257924    0.014423
   12.000000    3.075921    3.073366    3.151145    0.007137    0.155528    0.010056
   12.100000    2.994270    3.017012    2.933274    0.005519    0.073229   -0.002135
   12.500000    3.009712    2.883169    2.777036   -0.001857    0.140913    0.009074
   13.000000    2.822303    2.558618    2.849893   -0.002416    0.057886    0.005371
   13.500000    2.316999    2.374435    2.283090    0.007220   -0.072743    0.007205
   14.000000    1.864830    2.179914    1.952306    0.000073   -0.011621    0.009675
   14.500000    1.867776    2.122922    1.751686    0.001357   -0.010079    0.004469
   15.000000    1.875762    2.090735    1.777056   -0.005263    0.054460   -0.003983
   15.500000    1.733898    1.797015    1.626937    0.001002    0.058157   -0.010135
   16.000000    1.605240    1.635716    1.313904    0.008061    0.082495   -0.000436
   16.500000    1.461080    1.443404    1.254269   -0.005759    0.051122    0.003207
   17.000000    1.160159    1.186521    1.118676    0.002789    0.017760   -0.003600
   17.500000    1.147642    1.143393    1.081411   -0.007491    0.039346   -0.002883
   18.000000    1.038291    1.070456    1.083952    0.001548    0.022516    0.001285
   18.500000    0.850571    0.989648    0.959330    0.001360    0.026541    0.000184
   19.000000    0.823685    0.939982    0.822830   -0.000947    0.025092    0.001987
   19.500000    0.811892    0.936960    0.800810    0.000494    0.006527   -0.001334
   20.000000    0.762005    0.862007    0.814495    0.002563   -0.011788    0.004244
   20.500000    0.805575    0.742825    0.734601    0.005240   -0.013123   -0.000654
   21.000000    0.731083    0.686033    0.685317    0.000606   -0.007731    0.000990
   21.500000    0.741577    0.628093    0.652502   -0.000412   -0.000192   -0.000797
   22.000000    0.641227    0.567843    0.616341    0.002716    0.026279   -0.000539
   22.500000    0.585668    0.523472    0.559404    0.002295    0.010055   -0.001415
   23.000000    0.579759    0.494492    0.523513    0.002825    0.012554    0.001600
   23.500000    0.514928    0.481790    0.513287    0.002305    0.017697   -0.000753
```

Every transition under 30 eV was moved up by the 1.262 eV that brings the gap to HSE06's, with its dipole kept, and ε₁ was found again. That takes the mean static permittivity from 4.43 to 3.91, with principal values from 3.68 to 4.10.

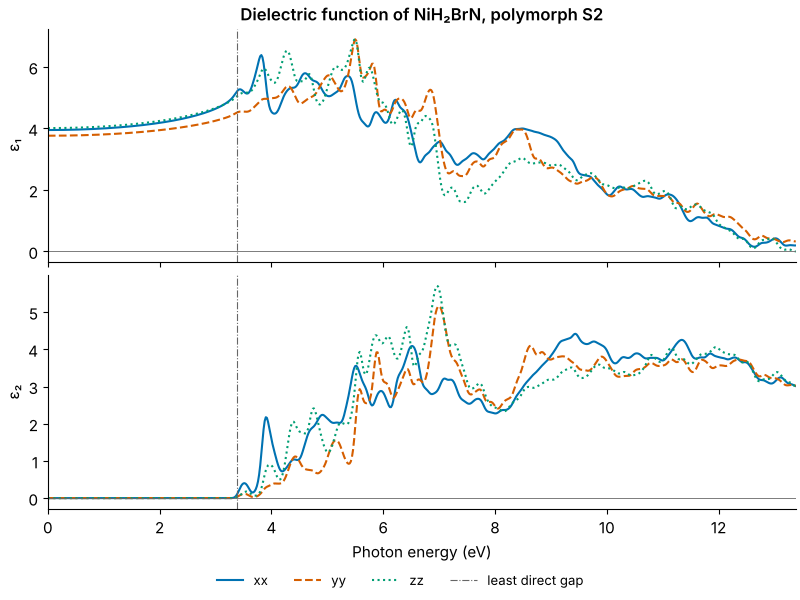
The real (top) and imaginary (bottom) diagonal parts of the dielectric tensor from independent transitions in r²SCAN+rVV10+U, moved up by 1.26 eV to HSE06's gap, smoothed by 0.05 eV.

The table gives the tensor that results, in the axes above, each value as a mean over 0.02 eV. The complex index is n + ik = √ε, the absorption coefficient is α = 4πk/λ, and the reflectance face on is |(√ε − 1)/(√ε + 1)|². In the table n, k and α are those of the mean of the tensor's diagonal, and R is the mean over its three principal polarisations.

| Energy (eV) | ε₁ xx | ε₁ yy | ε₁ zz | ε₁ xy | ε₁ xz | ε₁ yz | ε₂ xx | ε₂ yy | ε₂ zz | ε₂ xy | ε₂ xz | ε₂ yz | n | k | α (1/µm) | R (%) |
| --- | --- | --- | --- | --- | --- | --- | --- | --- | --- | --- | --- | --- | --- | --- | --- | --- |
| 0.0 | 3.95 | 3.76 | 4.01 | 0.00 | 0.00 | -0.17 | 0.00 | 0.00 | 0.00 | 0.00 | 0.00 | 0.00 | 1.977 | 0.000 | 0.00 | 10.8 |
| 0.5 | 3.96 | 3.77 | 4.02 | 0.00 | 0.00 | -0.17 | 0.00 | 0.00 | 0.00 | 0.00 | 0.00 | 0.00 | 1.980 | 0.000 | 0.00 | 10.8 |
| 1.0 | 4.00 | 3.80 | 4.06 | 0.00 | 0.00 | -0.17 | 0.00 | 0.00 | 0.00 | 0.00 | 0.00 | 0.00 | 1.989 | 0.000 | 0.00 | 10.9 |
| 1.5 | 4.07 | 3.86 | 4.13 | 0.00 | 0.00 | -0.18 | 0.00 | 0.00 | 0.00 | 0.00 | 0.00 | 0.00 | 2.005 | 0.000 | 0.00 | 11.2 |
| 2.0 | 4.18 | 3.94 | 4.24 | 0.00 | 0.00 | -0.20 | 0.00 | 0.00 | 0.00 | 0.00 | 0.00 | 0.00 | 2.030 | 0.000 | 0.00 | 11.6 |
| 2.4 | 4.31 | 4.04 | 4.37 | 0.00 | 0.00 | -0.21 | 0.00 | 0.00 | 0.00 | 0.00 | 0.00 | 0.00 | 2.059 | 0.000 | 0.00 | 12.0 |
| 2.5 | 4.35 | 4.07 | 4.41 | 0.00 | 0.00 | -0.22 | 0.00 | 0.00 | 0.00 | 0.00 | 0.00 | 0.00 | 2.068 | 0.000 | 0.00 | 12.1 |
| 2.6 | 4.40 | 4.10 | 4.45 | 0.00 | 0.00 | -0.22 | 0.00 | 0.00 | 0.00 | 0.00 | 0.00 | 0.00 | 2.077 | 0.000 | 0.00 | 12.2 |
| 2.7 | 4.45 | 4.13 | 4.50 | 0.00 | 0.00 | -0.23 | 0.00 | 0.00 | 0.00 | 0.00 | 0.00 | 0.00 | 2.087 | 0.000 | 0.00 | 12.4 |
| 2.8 | 4.50 | 4.17 | 4.55 | 0.00 | 0.00 | -0.23 | 0.00 | 0.00 | 0.00 | 0.00 | 0.00 | 0.00 | 2.099 | 0.000 | 0.00 | 12.6 |
| 2.9 | 4.57 | 4.21 | 4.60 | 0.00 | 0.00 | -0.24 | 0.00 | 0.00 | 0.00 | 0.00 | 0.00 | 0.00 | 2.111 | 0.000 | 0.00 | 12.7 |
| 3.0 | 4.64 | 4.25 | 4.66 | 0.00 | 0.00 | -0.25 | 0.00 | 0.00 | 0.00 | 0.00 | 0.00 | 0.00 | 2.125 | 0.000 | 0.00 | 12.9 |
| 3.1 | 4.72 | 4.30 | 4.74 | 0.00 | 0.00 | -0.26 | 0.00 | 0.00 | 0.00 | 0.00 | 0.00 | 0.00 | 2.142 | 0.000 | 0.00 | 13.2 |
| 3.2 | 4.83 | 4.36 | 4.82 | 0.00 | 0.00 | -0.27 | 0.00 | 0.00 | 0.00 | 0.00 | 0.00 | 0.00 | 2.161 | 0.000 | 0.00 | 13.5 |
| 3.3 | 4.98 | 4.43 | 4.92 | 0.00 | 0.00 | -0.29 | 0.00 | 0.00 | 0.00 | 0.00 | 0.00 | 0.00 | 2.185 | 0.000 | 0.00 | 13.8 |
| 3.4 | 5.31 | 4.57 | 5.09 | 0.00 | 0.00 | -0.33 | 0.00 | 0.00 | 0.00 | 0.00 | 0.00 | 0.00 | 2.234 | 0.001 | 0.02 | 14.5 |
| 3.5 | 5.23 | 4.55 | 5.16 | 0.00 | 0.00 | -0.28 | 0.46 | 0.13 | 0.19 | 0.00 | 0.00 | -0.02 | 2.232 | 0.058 | 2.05 | 14.5 |
| 3.6 | 5.04 | 4.52 | 5.09 | 0.00 | 0.00 | -0.32 | 0.25 | 0.08 | 0.25 | 0.00 | 0.00 | 0.02 | 2.210 | 0.044 | 1.60 | 14.2 |
| 3.7 | 5.67 | 4.71 | 5.37 | 0.00 | 0.00 | -0.34 | 0.13 | 0.02 | 0.05 | 0.00 | 0.00 | -0.01 | 2.291 | 0.014 | 0.53 | 15.3 |
| 3.8 | 6.44 | 4.89 | 5.70 | 0.00 | 0.00 | -0.36 | 0.44 | 0.07 | 0.10 | 0.00 | 0.00 | -0.03 | 2.384 | 0.043 | 1.65 | 16.7 |
| 3.9 | 5.03 | 4.91 | 5.87 | 0.00 | -0.01 | -0.38 | 2.91 | 0.35 | 0.91 | -0.01 | 0.03 | -0.09 | 2.316 | 0.300 | 11.86 | 16.9 |
| 4.0 | 4.54 | 5.01 | 5.60 | 0.00 | -0.01 | -0.39 | 1.40 | 0.32 | 0.80 | 0.00 | 0.01 | -0.01 | 2.255 | 0.186 | 7.55 | 15.2 |
| 4.1 | 4.52 | 4.99 | 5.45 | 0.00 | 0.00 | -0.44 | 0.87 | 0.35 | 0.38 | -0.01 | -0.01 | 0.00 | 2.236 | 0.120 | 4.98 | 14.7 |
| 4.2 | 5.04 | 5.14 | 6.25 | 0.01 | 0.00 | -0.58 | 0.64 | 0.39 | 0.52 | 0.00 | 0.00 | -0.05 | 2.343 | 0.110 | 4.68 | 16.1 |
| 4.3 | 5.30 | 5.41 | 6.66 | 0.00 | 0.00 | -0.62 | 0.86 | 0.75 | 1.57 | 0.01 | 0.01 | -0.32 | 2.416 | 0.219 | 9.56 | 17.4 |
| 4.4 | 5.28 | 5.12 | 5.52 | 0.00 | 0.01 | -0.46 | 1.16 | 1.12 | 2.35 | 0.00 | -0.01 | -0.56 | 2.327 | 0.332 | 14.79 | 16.8 |
| 4.5 | 5.39 | 4.60 | 5.36 | 0.01 | 0.02 | -0.17 | 1.00 | 0.93 | 1.78 | -0.02 | 0.00 | -0.42 | 2.279 | 0.271 | 12.38 | 15.8 |
| 4.6 | 5.77 | 4.84 | 5.33 | 0.02 | 0.00 | 0.05 | 1.38 | 0.64 | 1.46 | 0.01 | 0.01 | -0.30 | 2.319 | 0.250 | 11.68 | 16.3 |
| 4.7 | 5.55 | 5.01 | 6.37 | -0.01 | -0.01 | -0.29 | 2.05 | 0.72 | 1.96 | -0.01 | -0.04 | -0.02 | 2.398 | 0.328 | 15.63 | 17.7 |
| 4.8 | 5.54 | 5.07 | 4.80 | 0.01 | 0.00 | -0.10 | 2.04 | 0.64 | 2.36 | 0.02 | 0.00 | -0.07 | 2.296 | 0.366 | 17.78 | 16.7 |
| 4.9 | 5.34 | 5.47 | 4.69 | 0.00 | 0.01 | -0.38 | 2.33 | 0.76 | 1.58 | 0.00 | 0.01 | -0.02 | 2.298 | 0.339 | 16.83 | 16.5 |
| 5.0 | 5.10 | 5.79 | 5.27 | 0.00 | -0.02 | -0.49 | 2.13 | 1.06 | 1.14 | 0.00 | 0.04 | -0.04 | 2.341 | 0.308 | 15.63 | 16.9 |
| 5.1 | 5.10 | 5.58 | 5.97 | -0.03 | -0.03 | -0.37 | 1.95 | 1.59 | 1.40 | 0.02 | 0.01 | -0.32 | 2.381 | 0.346 | 17.88 | 17.6 |
| 5.2 | 5.16 | 5.28 | 6.06 | -0.02 | -0.03 | -0.21 | 2.08 | 1.52 | 2.19 | -0.02 | -0.02 | -0.10 | 2.380 | 0.406 | 21.38 | 17.8 |
| 5.3 | 5.80 | 5.25 | 5.97 | 0.04 | 0.03 | -0.47 | 2.02 | 1.03 | 1.94 | -0.05 | -0.03 | 0.25 | 2.407 | 0.346 | 18.61 | 17.9 |
| 5.4 | 5.78 | 5.92 | 6.58 | 0.01 | -0.02 | -1.04 | 2.76 | 0.83 | 2.08 | 0.01 | 0.04 | 0.21 | 2.497 | 0.379 | 20.74 | 19.4 |
| 5.5 | 4.92 | 7.40 | 7.28 | 0.01 | -0.04 | -1.94 | 3.78 | 1.47 | 2.61 | 0.00 | -0.05 | -0.23 | 2.605 | 0.503 | 28.01 | 21.6 |
| 5.6 | 4.17 | 5.06 | 5.01 | 0.01 | -0.04 | -0.18 | 3.17 | 2.68 | 3.85 | 0.02 | -0.05 | -1.51 | 2.290 | 0.705 | 40.03 | 19.3 |
| 5.7 | 4.14 | 5.67 | 5.90 | -0.02 | 0.08 | -0.22 | 3.11 | 2.66 | 3.16 | 0.00 | -0.04 | -0.98 | 2.372 | 0.627 | 36.24 | 19.5 |
| 5.8 | 4.38 | 6.28 | 6.06 | -0.03 | 0.01 | -0.26 | 2.26 | 2.40 | 4.53 | 0.00 | 0.00 | -0.81 | 2.443 | 0.627 | 36.86 | 20.2 |
| 5.9 | 4.49 | 4.37 | 4.95 | 0.03 | -0.01 | 0.17 | 3.01 | 5.14 | 4.72 | 0.01 | 0.00 | -0.55 | 2.335 | 0.920 | 54.99 | 22.0 |
| 6.0 | 4.05 | 4.69 | 4.86 | 0.00 | -0.01 | -0.40 | 3.07 | 2.95 | 4.09 | -0.01 | -0.07 | -0.53 | 2.256 | 0.747 | 45.43 | 19.0 |
| 6.1 | 4.13 | 4.72 | 4.87 | 0.01 | -0.07 | -0.55 | 2.47 | 3.14 | 4.55 | 0.00 | -0.02 | -0.70 | 2.265 | 0.747 | 46.21 | 19.1 |
| 6.2 | 5.22 | 5.00 | 4.15 | 0.00 | -0.01 | -0.28 | 2.68 | 2.59 | 3.76 | 0.00 | -0.05 | -0.83 | 2.285 | 0.659 | 41.39 | 18.7 |
| 6.3 | 4.54 | 5.03 | 4.68 | 0.01 | 0.03 | -0.44 | 2.98 | 2.87 | 3.57 | -0.01 | 0.00 | -0.89 | 2.286 | 0.688 | 43.91 | 18.8 |
| 6.4 | 4.56 | 4.87 | 4.40 | 0.03 | -0.02 | 0.09 | 3.55 | 3.30 | 4.44 | 0.01 | -0.01 | -1.07 | 2.298 | 0.819 | 53.10 | 20.5 |
| 6.5 | 3.85 | 3.80 | 2.51 | 0.01 | 0.02 | 0.37 | 3.97 | 2.44 | 3.16 | 0.02 | 0.02 | -0.20 | 2.005 | 0.795 | 52.38 | 17.3 |
| 6.6 | 3.11 | 4.64 | 4.65 | 0.03 | 0.02 | -0.89 | 3.87 | 2.97 | 3.56 | 0.05 | -0.03 | -0.41 | 2.183 | 0.794 | 53.11 | 19.1 |
| 6.7 | 3.08 | 4.65 | 4.48 | -0.04 | -0.03 | -0.34 | 2.88 | 2.84 | 3.50 | 0.02 | 0.02 | -0.83 | 2.142 | 0.718 | 48.76 | 17.5 |
| 6.8 | 3.10 | 5.30 | 4.37 | -0.02 | 0.00 | -0.91 | 3.06 | 3.53 | 4.77 | 0.01 | 0.02 | -0.93 | 2.231 | 0.849 | 58.52 | 19.8 |
| 6.9 | 3.52 | 5.66 | 4.54 | -0.02 | -0.02 | -0.91 | 2.98 | 4.75 | 5.72 | 0.01 | -0.03 | -2.16 | 2.343 | 0.957 | 66.91 | 21.7 |
| 7.0 | 3.69 | 3.95 | 2.75 | 0.00 | 0.01 | 0.49 | 3.00 | 5.38 | 5.98 | -0.01 | -0.07 | -2.17 | 2.165 | 1.105 | 78.43 | 22.8 |
| 7.1 | 3.08 | 2.67 | 1.53 | 0.01 | 0.02 | 1.36 | 3.47 | 4.73 | 4.58 | 0.01 | 0.01 | -1.58 | 1.914 | 1.113 | 80.07 | 22.2 |
| 7.2 | 3.13 | 2.65 | 2.20 | -0.03 | 0.02 | 1.22 | 3.23 | 3.72 | 3.96 | 0.04 | 0.01 | -0.81 | 1.893 | 0.960 | 70.08 | 19.6 |
| 7.3 | 2.71 | 2.77 | 2.13 | 0.00 | 0.02 | 0.69 | 3.03 | 3.87 | 4.40 | 0.00 | 0.00 | -1.08 | 1.882 | 1.001 | 74.05 | 19.4 |
| 7.4 | 2.99 | 2.70 | 1.88 | -0.02 | 0.03 | 0.95 | 2.60 | 3.26 | 3.47 | 0.00 | 0.00 | -0.70 | 1.807 | 0.861 | 64.57 | 17.2 |
| 7.5 | 3.02 | 2.51 | 1.54 | 0.00 | -0.02 | 1.32 | 2.47 | 2.71 | 2.94 | -0.01 | 0.02 | -0.47 | 1.724 | 0.785 | 59.64 | 16.3 |
| 7.6 | 3.24 | 2.93 | 2.12 | 0.01 | -0.01 | 1.25 | 2.56 | 2.76 | 2.93 | -0.02 | -0.01 | -0.32 | 1.826 | 0.753 | 57.99 | 16.0 |
| 7.7 | 3.08 | 2.92 | 2.19 | 0.03 | 0.01 | 1.12 | 2.60 | 2.84 | 3.06 | -0.01 | -0.02 | -0.11 | 1.825 | 0.776 | 60.58 | 15.9 |
| 7.8 | 2.86 | 2.47 | 1.67 | 0.01 | 0.01 | 0.67 | 2.42 | 2.61 | 2.82 | 0.02 | 0.02 | 0.09 | 1.709 | 0.766 | 60.54 | 14.4 |
| 7.9 | 3.22 | 3.03 | 1.98 | 0.00 | 0.01 | 0.89 | 2.35 | 2.54 | 2.51 | 0.01 | 0.01 | -0.17 | 1.794 | 0.688 | 55.09 | 14.2 |
| 8.0 | 3.34 | 3.00 | 2.30 | -0.01 | 0.01 | 0.83 | 2.26 | 2.45 | 2.44 | 0.01 | -0.02 | 0.03 | 1.819 | 0.655 | 53.14 | 13.6 |
| 8.1 | 3.58 | 3.55 | 2.46 | 0.00 | 0.01 | 0.70 | 2.39 | 2.45 | 2.39 | 0.00 | 0.01 | 0.00 | 1.897 | 0.635 | 52.14 | 14.0 |
| 8.2 | 3.70 | 3.52 | 2.71 | -0.01 | 0.00 | 0.71 | 2.30 | 2.63 | 2.28 | 0.01 | 0.01 | 0.01 | 1.924 | 0.624 | 51.87 | 14.1 |
| 8.3 | 3.98 | 3.83 | 2.95 | -0.02 | 0.01 | 0.80 | 2.37 | 2.52 | 2.48 | 0.03 | 0.03 | 0.04 | 1.992 | 0.617 | 51.92 | 14.8 |
| 8.4 | 3.98 | 3.97 | 2.96 | -0.05 | -0.02 | 0.67 | 2.84 | 3.30 | 2.65 | -0.01 | 0.00 | 0.04 | 2.038 | 0.719 | 61.20 | 16.4 |
| 8.5 | 4.10 | 4.12 | 3.15 | 0.00 | 0.00 | 0.77 | 2.91 | 3.46 | 2.78 | 0.00 | 0.00 | 0.13 | 2.080 | 0.733 | 63.18 | 17.1 |
| 8.6 | 3.98 | 3.63 | 2.95 | -0.03 | 0.01 | 0.64 | 3.11 | 4.10 | 2.97 | 0.00 | 0.00 | 0.14 | 2.050 | 0.828 | 72.15 | 18.0 |
| 8.7 | 3.88 | 2.85 | 2.89 | 0.00 | 0.01 | 0.58 | 3.33 | 3.94 | 2.88 | 0.02 | 0.01 | 0.14 | 1.983 | 0.852 | 75.16 | 17.7 |
| 8.8 | 3.88 | 3.10 | 2.88 | -0.03 | 0.00 | 0.50 | 3.52 | 4.00 | 3.10 | 0.02 | 0.00 | 0.21 | 2.014 | 0.878 | 78.35 | 18.3 |
| 8.9 | 3.79 | 2.66 | 2.94 | -0.01 | -0.02 | 0.55 | 3.63 | 3.81 | 3.15 | 0.00 | 0.02 | 0.08 | 1.981 | 0.891 | 80.37 | 18.3 |
| 9.0 | 3.73 | 2.71 | 2.79 | -0.03 | -0.01 | 0.64 | 3.82 | 3.67 | 3.17 | 0.00 | 0.00 | 0.30 | 1.972 | 0.901 | 82.22 | 18.3 |
| 9.1 | 3.60 | 2.55 | 2.85 | -0.02 | -0.01 | 0.40 | 4.04 | 3.78 | 3.20 | 0.00 | 0.01 | 0.39 | 1.968 | 0.934 | 86.11 | 18.7 |
| 9.2 | 3.22 | 2.54 | 2.76 | -0.05 | -0.03 | 0.15 | 4.22 | 3.77 | 3.39 | -0.06 | -0.03 | 0.38 | 1.947 | 0.974 | 90.85 | 19.1 |
| 9.3 | 3.10 | 2.34 | 2.64 | -0.01 | 0.02 | 0.11 | 4.45 | 3.87 | 3.49 | -0.02 | 0.00 | 0.06 | 1.931 | 1.020 | 96.10 | 19.8 |
| 9.4 | 3.02 | 2.27 | 2.41 | -0.02 | -0.01 | 0.33 | 4.34 | 3.68 | 3.54 | -0.05 | -0.02 | -0.03 | 1.897 | 1.016 | 96.78 | 19.5 |
| 9.5 | 2.50 | 2.17 | 2.38 | 0.04 | 0.04 | 0.41 | 4.25 | 3.44 | 3.21 | -0.03 | 0.00 | -0.01 | 1.828 | 0.994 | 95.73 | 18.7 |
| 9.6 | 2.47 | 2.27 | 2.47 | 0.01 | -0.01 | 0.43 | 4.15 | 3.48 | 3.24 | 0.01 | 0.02 | 0.13 | 1.838 | 0.987 | 96.00 | 18.6 |
| 9.7 | 2.46 | 2.37 | 2.53 | 0.00 | 0.00 | 0.46 | 4.15 | 3.35 | 3.30 | 0.01 | -0.01 | 0.28 | 1.845 | 0.976 | 95.96 | 18.4 |
| 9.8 | 2.20 | 2.42 | 2.39 | -0.03 | 0.01 | 0.37 | 4.18 | 3.52 | 3.50 | -0.01 | -0.01 | 0.31 | 1.835 | 1.017 | 101.01 | 19.1 |
| 9.9 | 2.10 | 2.20 | 2.16 | 0.00 | 0.01 | 0.29 | 4.13 | 3.89 | 3.65 | -0.02 | -0.03 | 0.31 | 1.817 | 1.070 | 107.40 | 20.0 |
| 10.0 | 1.79 | 1.85 | 2.24 | 0.01 | 0.04 | 0.18 | 4.08 | 3.69 | 3.50 | 0.00 | 0.01 | 0.44 | 1.760 | 1.067 | 108.16 | 19.6 |
| 10.1 | 1.89 | 1.78 | 2.10 | 0.01 | 0.02 | -0.01 | 3.64 | 3.42 | 3.43 | -0.01 | 0.04 | 0.25 | 1.719 | 1.016 | 103.99 | 18.4 |
| 10.2 | 2.16 | 1.97 | 2.02 | -0.01 | -0.02 | 0.03 | 3.63 | 3.25 | 3.29 | 0.00 | 0.03 | 0.02 | 1.734 | 0.978 | 101.06 | 17.7 |
| 10.3 | 2.00 | 2.05 | 2.14 | -0.01 | 0.00 | 0.28 | 3.87 | 3.30 | 3.45 | 0.00 | 0.00 | 0.03 | 1.755 | 1.008 | 105.25 | 18.5 |
| 10.4 | 1.99 | 2.01 | 2.02 | -0.02 | -0.01 | 0.23 | 3.74 | 3.25 | 3.28 | -0.02 | 0.00 | 0.10 | 1.729 | 0.990 | 104.37 | 17.9 |
| 10.5 | 1.96 | 2.12 | 2.12 | 0.00 | -0.01 | 0.25 | 3.91 | 3.47 | 3.32 | -0.02 | 0.00 | 0.21 | 1.759 | 1.013 | 107.82 | 18.6 |
| 10.6 | 1.83 | 2.05 | 2.27 | 0.02 | 0.00 | 0.15 | 3.91 | 3.48 | 3.39 | -0.03 | 0.00 | 0.08 | 1.759 | 1.021 | 109.74 | 18.7 |
| 10.7 | 1.84 | 2.08 | 2.32 | 0.01 | 0.01 | 0.26 | 3.68 | 3.46 | 3.53 | 0.01 | -0.01 | 0.10 | 1.761 | 1.010 | 109.53 | 18.6 |
| 10.8 | 1.73 | 1.82 | 1.96 | -0.01 | 0.00 | 0.34 | 3.80 | 3.75 | 3.99 | -0.01 | 0.01 | 0.13 | 1.746 | 1.101 | 120.53 | 20.3 |
| 10.9 | 1.73 | 1.75 | 1.82 | -0.01 | 0.02 | 0.41 | 3.81 | 3.57 | 3.64 | -0.03 | 0.00 | 0.18 | 1.709 | 1.075 | 118.76 | 19.6 |
| 11.0 | 1.74 | 1.80 | 1.91 | -0.01 | -0.01 | 0.34 | 3.59 | 3.55 | 3.61 | 0.02 | 0.01 | 0.43 | 1.708 | 1.049 | 116.98 | 19.0 |
| 11.1 | 1.83 | 1.87 | 1.85 | 0.01 | 0.00 | 0.10 | 3.84 | 3.62 | 4.04 | -0.02 | 0.02 | 0.37 | 1.747 | 1.097 | 123.46 | 20.1 |
| 11.2 | 1.80 | 1.50 | 1.29 | 0.03 | -0.02 | 0.01 | 4.06 | 3.68 | 4.04 | -0.01 | -0.01 | 0.23 | 1.695 | 1.158 | 131.47 | 21.2 |
| 11.3 | 1.53 | 1.66 | 1.51 | 0.02 | 0.00 | 0.14 | 4.28 | 3.65 | 3.63 | 0.03 | -0.02 | 0.18 | 1.692 | 1.138 | 130.38 | 20.7 |
| 11.4 | 1.12 | 1.25 | 1.32 | -0.01 | 0.00 | 0.13 | 4.18 | 3.63 | 3.70 | -0.01 | 0.00 | 0.23 | 1.622 | 1.183 | 136.68 | 21.6 |
| 11.5 | 0.92 | 1.29 | 1.46 | 0.01 | -0.02 | 0.17 | 3.87 | 3.36 | 3.49 | -0.01 | -0.01 | 0.27 | 1.581 | 1.130 | 131.70 | 20.4 |
| 11.6 | 1.12 | 1.59 | 1.49 | -0.01 | 0.03 | 0.14 | 3.72 | 3.38 | 3.72 | 0.03 | 0.00 | 0.38 | 1.623 | 1.111 | 130.66 | 20.0 |
| 11.7 | 1.10 | 1.31 | 1.37 | 0.00 | -0.01 | 0.07 | 3.73 | 3.68 | 3.88 | -0.04 | 0.01 | 0.34 | 1.617 | 1.164 | 138.02 | 21.1 |
| 11.8 | 1.21 | 1.15 | 1.32 | 0.01 | 0.00 | -0.02 | 3.85 | 3.83 | 3.93 | 0.00 | -0.02 | 0.33 | 1.626 | 1.190 | 142.28 | 21.7 |
| 11.9 | 0.82 | 1.22 | 1.28 | 0.02 | 0.02 | 0.00 | 3.73 | 3.36 | 3.99 | -0.02 | 0.00 | 0.26 | 1.574 | 1.172 | 141.34 | 21.3 |
| 12.0 | 0.82 | 1.20 | 0.84 | 0.02 | -0.02 | -0.09 | 3.80 | 3.53 | 4.01 | 0.00 | 0.02 | 0.13 | 1.557 | 1.213 | 147.53 | 22.2 |
| 12.1 | 0.76 | 1.07 | 0.78 | -0.01 | 0.00 | -0.02 | 3.84 | 3.60 | 3.96 | 0.02 | -0.02 | 0.11 | 1.544 | 1.230 | 150.83 | 22.6 |
| 12.2 | 0.82 | 1.19 | 0.71 | -0.02 | 0.00 | 0.12 | 3.73 | 3.51 | 3.82 | -0.01 | -0.01 | 0.18 | 1.533 | 1.202 | 148.63 | 22.0 |
| 12.3 | 0.62 | 1.01 | 0.54 | 0.01 | 0.01 | 0.05 | 3.81 | 3.71 | 3.94 | -0.01 | 0.01 | 0.21 | 1.518 | 1.258 | 156.82 | 23.4 |
| 12.4 | 0.45 | 0.81 | 0.40 | 0.01 | 0.00 | 0.01 | 3.62 | 3.78 | 3.60 | 0.02 | 0.00 | 0.16 | 1.460 | 1.257 | 157.96 | 23.5 |
| 12.5 | 0.37 | 0.74 | 0.38 | -0.02 | -0.01 | 0.10 | 3.71 | 3.68 | 3.73 | -0.01 | -0.02 | 0.18 | 1.455 | 1.274 | 161.35 | 23.9 |
| 12.6 | 0.18 | 0.38 | 0.09 | 0.00 | 0.00 | 0.01 | 3.51 | 3.56 | 3.49 | 0.01 | 0.00 | 0.24 | 1.368 | 1.286 | 164.21 | 24.6 |
| 12.7 | 0.15 | 0.40 | 0.20 | 0.00 | -0.01 | 0.05 | 3.17 | 3.23 | 3.07 | -0.01 | 0.00 | 0.20 | 1.307 | 1.208 | 155.45 | 22.9 |
| 12.8 | 0.28 | 0.56 | 0.39 | 0.01 | -0.01 | 0.10 | 3.22 | 3.38 | 3.26 | 0.00 | 0.00 | 0.24 | 1.365 | 1.204 | 156.26 | 22.5 |
| 12.9 | 0.31 | 0.41 | 0.41 | 0.00 | 0.00 | -0.03 | 3.13 | 3.23 | 3.17 | 0.00 | 0.00 | 0.32 | 1.337 | 1.187 | 155.22 | 22.1 |
| 13.0 | 0.48 | 0.42 | 0.44 | 0.00 | 0.01 | -0.07 | 3.11 | 3.26 | 3.41 | 0.00 | -0.03 | 0.28 | 1.366 | 1.193 | 157.17 | 22.1 |
| 13.1 | 0.35 | 0.32 | 0.10 | 0.00 | 0.02 | -0.10 | 3.29 | 3.22 | 3.35 | -0.01 | 0.02 | 0.24 | 1.333 | 1.233 | 163.70 | 23.4 |
| 13.2 | 0.14 | 0.33 | 0.03 | 0.02 | -0.01 | -0.19 | 3.11 | 3.01 | 3.10 | 0.01 | 0.00 | 0.22 | 1.273 | 1.206 | 161.39 | 23.1 |
| 13.3 | 0.23 | 0.36 | 0.08 | -0.01 | 0.00 | -0.21 | 3.10 | 3.06 | 3.16 | 0.00 | -0.01 | 0.11 | 1.292 | 1.202 | 162.06 | 22.9 |
| 13.5 | 0.28 | 0.34 | 0.18 | -0.01 | 0.00 | -0.02 | 2.98 | 2.96 | 3.03 | 0.01 | 0.02 | 0.01 | 1.278 | 1.169 | 159.89 | 22.0 |
| 14.0 | -0.12 | 0.05 | 0.02 | 0.00 | 0.00 | -0.15 | 2.85 | 2.77 | 2.47 | 0.02 | 0.00 | 0.13 | 1.157 | 1.165 | 165.27 | 22.9 |
| 14.5 | -0.34 | 0.04 | -0.48 | 0.01 | 0.01 | -0.17 | 2.47 | 2.40 | 2.50 | 0.00 | -0.01 | -0.12 | 1.051 | 1.168 | 171.71 | 24.7 |
| 15.0 | -0.42 | -0.10 | -0.27 | -0.01 | 0.00 | 0.07 | 2.10 | 2.33 | 2.09 | 0.00 | 0.00 | 0.01 | 0.981 | 1.107 | 168.37 | 24.0 |
| 15.5 | -0.19 | -0.04 | -0.25 | 0.00 | 0.00 | 0.00 | 1.88 | 2.39 | 2.12 | 0.01 | 0.01 | 0.01 | 0.994 | 1.072 | 168.39 | 22.5 |
| 16.0 | -0.02 | -0.12 | -0.19 | 0.00 | 0.01 | 0.09 | 1.91 | 2.04 | 1.82 | 0.00 | -0.01 | -0.01 | 0.953 | 1.009 | 163.70 | 21.2 |
| 16.5 | -0.17 | -0.26 | -0.24 | 0.01 | 0.00 | 0.01 | 1.67 | 1.76 | 1.63 | 0.00 | 0.00 | -0.01 | 0.861 | 0.981 | 164.04 | 22.2 |
| 17.0 | -0.29 | -0.27 | -0.38 | 0.01 | 0.00 | 0.03 | 1.71 | 1.66 | 1.44 | -0.01 | 0.00 | 0.08 | 0.812 | 0.987 | 170.04 | 23.9 |
| 17.5 | -0.31 | -0.28 | -0.24 | 0.00 | 0.00 | -0.02 | 1.51 | 1.53 | 1.28 | 0.00 | 0.00 | 0.05 | 0.771 | 0.933 | 165.54 | 23.1 |
| 18.0 | -0.37 | -0.37 | -0.18 | 0.00 | 0.01 | 0.00 | 1.35 | 1.41 | 1.20 | 0.00 | 0.00 | 0.02 | 0.724 | 0.913 | 166.49 | 23.8 |
| 18.5 | -0.17 | -0.17 | -0.04 | 0.00 | 0.00 | 0.00 | 1.19 | 1.19 | 1.14 | 0.00 | 0.00 | 0.03 | 0.726 | 0.808 | 151.53 | 20.0 |
| 19.0 | -0.16 | -0.13 | -0.04 | 0.00 | 0.00 | -0.02 | 1.07 | 1.09 | 1.09 | 0.00 | 0.00 | 0.04 | 0.700 | 0.773 | 148.93 | 19.8 |
| 19.5 | -0.18 | -0.10 | -0.12 | 0.00 | 0.00 | -0.02 | 0.90 | 1.02 | 1.00 | 0.00 | 0.00 | 0.01 | 0.651 | 0.747 | 147.65 | 20.8 |
| 20.0 | -0.04 | -0.07 | -0.09 | 0.00 | 0.00 | -0.02 | 0.86 | 0.92 | 0.87 | -0.01 | 0.00 | 0.04 | 0.640 | 0.691 | 140.02 | 19.2 |
| 20.5 | 0.00 | 0.00 | 0.02 | 0.00 | 0.00 | -0.01 | 0.78 | 0.97 | 0.84 | 0.00 | 0.00 | 0.01 | 0.659 | 0.654 | 135.82 | 17.2 |
| 21.0 | 0.05 | -0.05 | 0.04 | 0.00 | 0.00 | -0.03 | 0.75 | 0.87 | 0.75 | 0.00 | 0.00 | 0.01 | 0.633 | 0.622 | 132.46 | 17.0 |
| 21.5 | 0.10 | -0.06 | 0.06 | 0.00 | 0.00 | -0.02 | 0.76 | 0.78 | 0.75 | 0.00 | 0.00 | -0.01 | 0.633 | 0.606 | 131.99 | 16.6 |
| 22.0 | 0.06 | -0.02 | 0.06 | 0.00 | 0.00 | 0.00 | 0.78 | 0.73 | 0.71 | 0.00 | 0.00 | -0.02 | 0.623 | 0.594 | 132.37 | 16.6 |
| 22.5 | 0.10 | 0.01 | 0.10 | 0.00 | 0.00 | 0.01 | 0.73 | 0.68 | 0.69 | 0.00 | 0.00 | -0.03 | 0.622 | 0.561 | 127.95 | 15.6 |
| 23.0 | 0.08 | 0.06 | 0.13 | 0.00 | 0.00 | 0.01 | 0.66 | 0.59 | 0.64 | 0.00 | 0.00 | 0.02 | 0.602 | 0.521 | 121.45 | 15.2 |
| 23.5 | 0.12 | 0.09 | 0.13 | 0.00 | 0.00 | 0.01 | 0.58 | 0.54 | 0.60 | 0.00 | 0.00 | 0.02 | 0.590 | 0.485 | 115.58 | 14.6 |
| 24.0 | 0.14 | 0.14 | 0.17 | 0.00 | 0.00 | 0.00 | 0.54 | 0.48 | 0.51 | 0.00 | 0.00 | 0.02 | 0.583 | 0.439 | 106.71 | 13.6 |
| 24.5 | 0.15 | 0.18 | 0.19 | 0.00 | 0.00 | 0.00 | 0.54 | 0.49 | 0.52 | 0.00 | 0.00 | 0.01 | 0.600 | 0.432 | 107.38 | 12.6 |
| 25.0 | 0.17 | 0.20 | 0.19 | 0.00 | 0.00 | 0.00 | 0.49 | 0.46 | 0.49 | 0.00 | 0.00 | 0.02 | 0.592 | 0.404 | 102.45 | 12.2 |

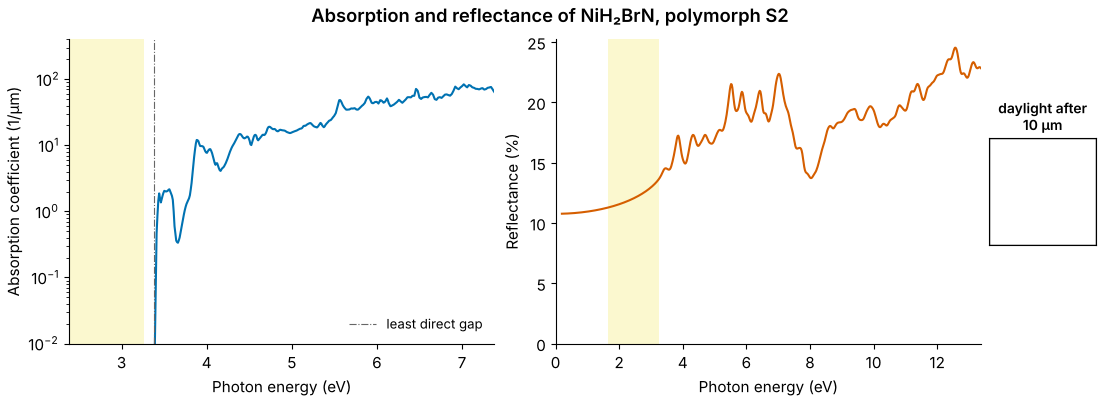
The absorption coefficient of the mean permittivity (left), and the reflectance face on as a mean over polarisations, smoothed by 0.05 eV (middle), moved up by 1.26 eV to HSE06's gap. Yellow marks the visible range. The square is the colour of daylight after 10 µm of the crystal, with no loss to reflection.

Daylight that has passed 10 µm of the crystal has the CIELAB coordinates L* 100, a* 0, b* 0, which is colourless. With no shift it has L* 62, a* 72, b* 105, which is orange. Daylight and the eye are the CIE's standards, D65 and the observer of 1931. Excitons, which are left out, absorb below the gap, and so could colour it.

These are the most prominent peaks of the mean ε₂ between bands below 13 eV, after smoothing by 0.1 eV. The shares are those of the transitions within 0.25 eV of each, by the shells on which they start and end.

| Energy (eV) | ε₂ | Largest shares |
| --- | --- | --- |
| 3.96 | 0.90 | Ni d → Ni d 69% |
| 7.00 | 4.36 | Ni d → Ni d 20%, Br p → Ni d 19% and Ni d → N p 9% |
| 9.32 | 3.82 | Ni d → N p 8% |
| 11.26 | 3.88 | Ni d → Br d 9% |

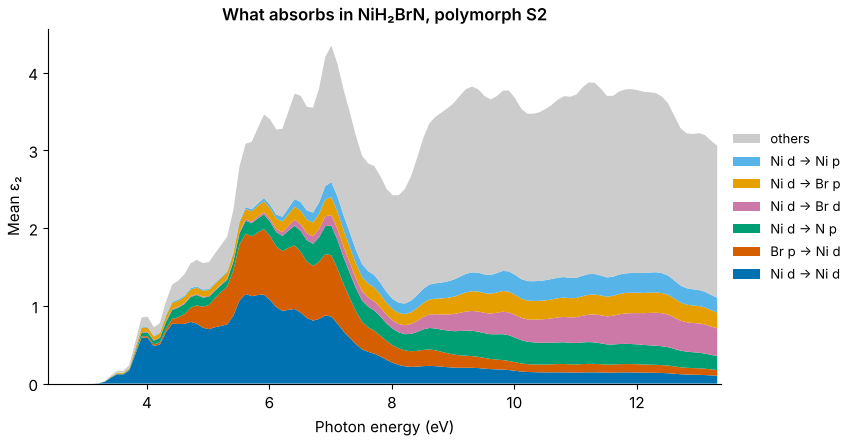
The mean ε₂, moved up by 1.26 eV to HSE06's gap, smoothed by 0.1 eV and split by the shells on which its transitions start and end. The shares are those at the coarser mesh's points, by the states' weights in the atoms' spheres.

#### Energy loss and films

A fast electron loses energy in proportion to −Im(1/ε), which peaks at a plasmon, where ε₁ passes through zero. A peak at which ε₁ stays far from zero comes from transitions between bands, and the main plasmon can lie above the range shown. Local fields, which are left out, move such peaks, and transitions above 30 eV count here only by their static part. The curve is highest near the end of its range, and isn't reliable there, since local fields can damp such a rise strongly and the calculated bands are running out.

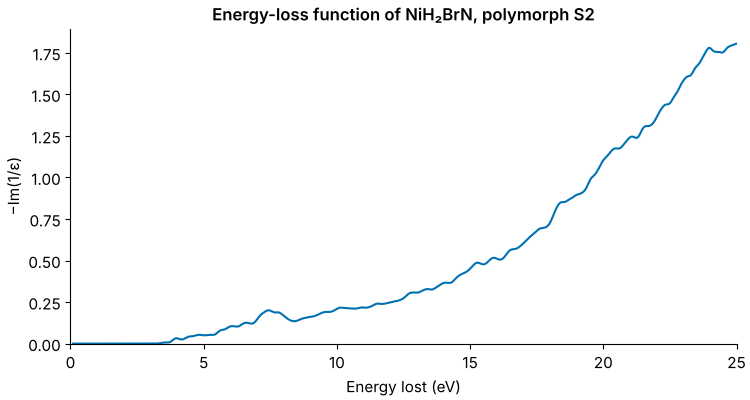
The loss function of the mean permittivity, as fast electrons would see it at small angles, moved up by 1.26 eV to HSE06's gap, smoothed by 0.1 eV.

A free-standing film of thickness d passes the share |(1 − r²) e^(iδ) / (1 − r² e^(2iδ))|² of the light, with r = (√ε − 1)/(√ε + 1) and δ = 2π √ε d/λ. The table gives it in %, for the mean permittivity.

| Wavelength (nm) | 50 nm | 200 nm | 1000 nm |
| --- | --- | --- | --- |
| 193 | 4.2 | 0.0 | 0.0 |
| 248 | 37.8 | 3.1 | 0.0 |
| 355 | 55.8 | 41.2 | 10.4 |
| 405 | 59.2 | 92.8 | 59.5 |
| 486 | 62.6 | 71.3 | 61.5 |
| 589 | 68.1 | 65.7 | 96.2 |
| 656 | 71.5 | 79.1 | 86.7 |
| 1064 | 85.4 | 78.2 | 78.0 |
| 1550 | 92.3 | 64.6 | 65.4 |
| 2500 | 96.8 | 72.3 | 66.4 |

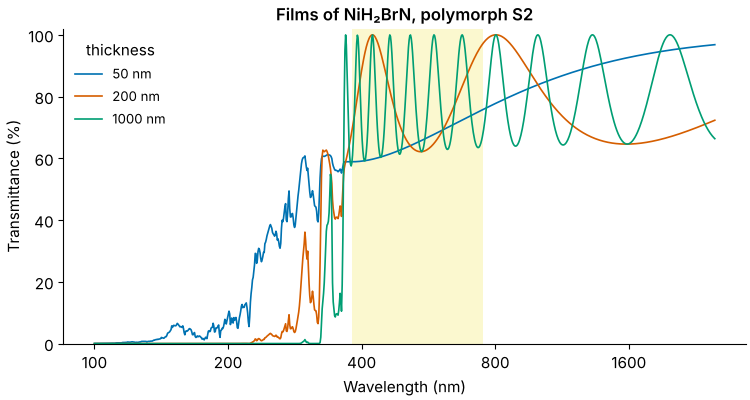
The transmittance of free-standing films of fine grains, with their interference fringes, moved up by 1.26 eV to HSE06's gap. Yellow marks the visible range.

#### Refractive index

Under the gap the principal indices are the roots of the tensor's eigenvalues, and the birefringence is the greatest less the least. The lattice's part, which lowers the index in the infrared, is left out.

| Wavelength (nm) | Least | Middle | Greatest | Mean | Birefringence |
| --- | --- | --- | --- | --- | --- |
| 405 | 2.040 | 2.166 | 2.197 | 2.134 | 0.157 |
| 486 | 1.994 | 2.092 | 2.129 | 2.072 | 0.136 |
| 589 | 1.966 | 2.052 | 2.091 | 2.036 | 0.124 |
| 656 | 1.956 | 2.038 | 2.076 | 2.023 | 0.120 |
| 1064 | 1.932 | 2.005 | 2.043 | 1.993 | 0.111 |
| 1550 | 1.924 | 1.995 | 2.033 | 1.984 | 0.108 |
| 2500 | 1.920 | 1.990 | 2.027 | 1.979 | 0.107 |
| 5000 | 1.919 | 1.988 | 2.025 | 1.977 | 0.106 |

The Abbe number is (n₅₈₉ − 1)/(n₄₈₆ − n₆₅₆) = 1.0364/0.04809 = 22. Infrared phonons and excitons, which are missing, would both lower it.

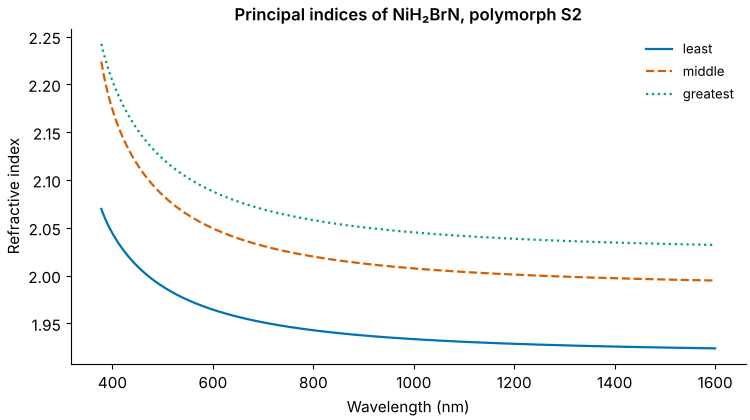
The three principal refractive indices where the crystal doesn't absorb by direct transitions, moved up by 1.26 eV to HSE06's gap. The lattice's part is left out.

Up to 2.54 eV the mean permittivity fits Sellmeier's form n² = 2.4624 + 1.4456 λ²/(λ² − 0.04976), with λ in µm, and misses by 2.0e-04 as a root mean square. From it come the group index, n − λ dn/dλ, and the dispersion of the group velocity, λ³/(2πc²) d²n/dλ². The lattice's part, which turns the dispersion negative in the infrared, is left out.

| Wavelength (nm) | Index | Group index | Dispersion (fs²/mm) |
| --- | --- | --- | --- |
| 589 | 2.037 | 2.176 | 521 |
| 656 | 2.024 | 2.130 | 426 |
| 1064 | 1.994 | 2.028 | 208 |
| 1550 | 1.985 | 2.000 | 133 |
| 2500 | 1.980 | 1.986 | 79 |

#### As a solar absorber

A film of thickness d with a mirror behind it absorbs the share 1 − exp(−2αd) of each energy in the standard spectrum AM1.5G (ASTM G173, 1000 W/m²), which gives its short-circuit current J. Its dark current is taken as the emission of a perfect absorber with its gap of 3.3107 eV, without spin–orbit coupling, at 300 K: J₀ = 2πq (kT)³ (x² + 2x + 2) exp(−x)/(h³c²) = 1.10e-49 mA/cm², with q the electron's charge and x the gap over kT. So a weak edge lowers the current, and isn't allowed to raise the open-circuit voltage, V = kT ln(J/J₀ + 1)/q. The efficiency is the greatest power on the diode's curve, J × V × the fill factor, over the sunlight's. All the sunlight above the gap would give 0.8 mA/cm² and 2.2%, which is Shockley and Queisser's limit. Defects, reflection and transport are left out.

| Thickness (nm) | J (mA/cm²) | Share of the light above the gap (%) | V (V) | Fill factor | Efficiency (%) |
| --- | --- | --- | --- | --- | --- |
| 50 | 0.10 | 13 | 2.855 | 0.949 | 0.3 |
| 100 | 0.17 | 21 | 2.869 | 0.949 | 0.5 |
| 200 | 0.27 | 34 | 2.880 | 0.949 | 0.7 |
| 500 | 0.42 | 53 | 2.892 | 0.949 | 1.2 |
| 1000 | 0.52 | 65 | 2.897 | 0.949 | 1.4 |
| 2000 | 0.57 | 71 | 2.900 | 0.949 | 1.6 |
| 5000 | 0.60 | 75 | 2.901 | 0.949 | 1.6 |

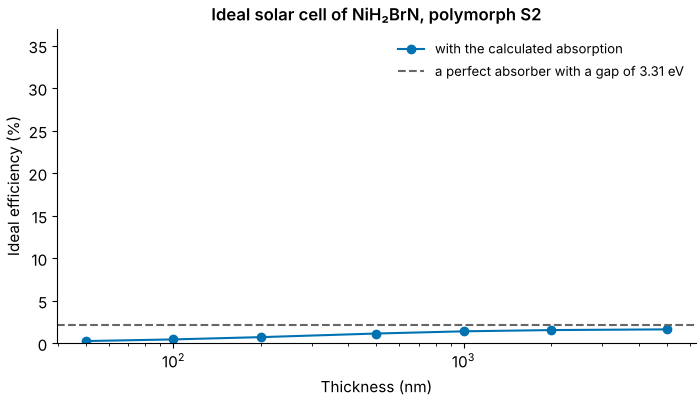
An ideal solar cell's efficiency against the film's thickness, with two passes of the light and a perfect absorber's dark current.

#### Error bars

Each value was found again from the coarser mesh's spectrum, and with the gap raised by its own error bar. Its error bar is the root of the sum of the two changes' squares. That covers the sampling of the Brillouin zone alone. The last column has each value with r²SCAN+rVV10+U's own gap, and so shows how much it hangs on the functional. Neither covers excitons, local fields or the lattice's motion.

|  | Finer mesh | Coarser mesh | Gap raised by its error bar | ± | Shifted by 1.54 eV | With no shift |
| --- | --- | --- | --- | --- | --- | --- |
| Mean electronic permittivity after the shift | 3.908 | 3.900 | 3.896 | 0.014 | 3.818 | 4.432 |
| Least principal permittivity | 3.678 | 3.669 | 3.668 | 0.014 | 3.601 | 4.121 |
| Greatest principal permittivity | 4.096 | 4.083 | 4.083 | 0.019 | 3.997 | 4.680 |
| Mean index at 589 nm | 2.0364 | 2.0342 | 2.0323 | 0.0046 | 2.0061 | – |
| Birefringence at 589 nm without local fields | 0.1244 | 0.1235 | 0.1234 | 0.0013 | 0.1172 | – |
| Abbe number | 21.6 | 21.6 | 22.0 | 0.4 | 24.7 | – |
| Energy at which absorption first reaches 1 per µm (eV) | 3.424 | 3.434 | 3.460 | 0.037 | 3.696 | 2.173 |
| Absorption 0.5 eV above the least direct gap (1/µm) | 12.08 | 8.92 | 12.04 | 3.16 | 12.54 | 8.24 |
| Absorption 1 eV above the least direct gap (1/µm) | 14.81 | 15.83 | 14.89 | 1.02 | 15.65 | 10.44 |
| Ideal solar efficiency of a 500 nm film (%) | 1.16 | 1.16 | 1.05 | 0.11 | 0.45 | 13.92 |
| Ideal solar efficiency of a 2 µm film (%) | 1.57 | 1.62 | 1.43 | 0.15 | 0.60 | 17.66 |
| Solar limit of a perfect absorber with the same gap (%) | 2.20 | 2.20 | 2.02 | 0.19 | 0.95 | 21.78 |
| Reflectance at 589 nm (%) | 11.65 | 11.62 | 11.59 | 0.07 | 11.20 | 15.04 |

The error bar of HSE06's gaps is the 0.0354 eV between its two meshes, and covers the mesh alone.

#### Limits

The least gap is 0.07 eV under the least direct one, and absorption between the two, which needs a phonon, a turned spin or both, is left out.

The shift rests on HSE06. Another hybrid can give another gap, which the error bars don't cover.

Local fields differ between the axes, so they can change the birefringence by far more than its error bar here. A self-consistent response to a field includes them, and this spectrum doesn't.

Transitions within an open shell (d–d or f–f), which are weak but can set a crystal's colour, aren't described by independent electrons. Nor are the multiplets and the pull of a hole left in such a shell, so an edge that starts on one is rough.

The shift is matched to the least gap, whose edges have opposite spins in HSE06, but light keeps an electron's spin. HSE06's own least direct gap within one spin is 3.49 eV at its few points, against 3.38 eV after that shift. The spectrum therefore probably starts too low, and the values with the shift matched to 3.49 eV are the likelier for the onset, colour and any solar efficiency. These are HSE06's levels at that gap.

```
 spin component 2
 k-point     8 :       0.2500    0.0000    0.5000
  band No.  band energies     occupation
     61       0.8744      1.00000
     62       0.9862      1.00000
     63       4.4714      0.00000
     64       4.5970      0.00000
```

That gap is 4.4714 − 0.9862 = 3.485 eV, so the shift that matches it is 3.485 − 2.120 = 1.37 eV. The same spectrum was read again with that shift. The other tables and the pictures keep the first one.

| Quantity | Matched to the least gap | Matched to the least direct gap |
| --- | --- | --- |
| Shift (eV) | 1.26 | 1.37 |
| Least direct gap (eV) | 3.38 | 3.49 |
| Energy at which absorption first reaches 1 per µm (eV) | 3.42 | 3.53 |
| Mean permittivity | 3.91 | 3.87 |
| Mean index at 589 nm | 2.036 | 2.025 |
| Ideal solar efficiency of a 500 nm film (%) | 1.2 | 0.8 |
| Ideal solar efficiency of a 2 µm film (%) | 1.6 | 1.1 |
| Colour of daylight after 10 µm (CIELAB) | L* 100, a* 0, b* 0 | L* 100, a* 0, b* 0 |



Further known sources of error: the limited number of empty bands.

## Carrier masses of NiH2BrN (S2)

The bands are VASP's, in r²SCAN, with a Hubbard U where the polymorph has one.

The values are those of state S2, which stands for the polymorph.

### The bands

The cell, in Å, is the one relaxed in r²SCAN+rVV10, with 20 atoms. Tensors below are in its Cartesian frame, directions in square brackets are the nearest short multiples of its vectors, within 8°, and k-points are fractions of its reciprocal vectors.

```
    3.7802    -0.0059    -0.0018
    0.0106     6.1579    -0.0090
    0.0058     1.6228    10.7117
```

The density was found in r²SCAN+U without spin–orbit coupling, in VASP, with plane waves to 500 eV on a 7×4×3 mesh. rVV10, which serves the forces, is left out. U − J is 2.2 eV on Ni d, as fixed by matching HSE06's moment in this compound. The moments were started parallel, as in the lowest of the calculated orders that fit this cell, and the cell ended with 4.0 μB. That state is kept at every temperature. That parts the two spins' edges by 12 meV for holes and 468 meV for electrons. Once heat disorders the moments both spins would count alike, which can double a band's effective density of states and add up to (k/e) ln 2 to the size of its Seebeck coefficient.

VASP printed these iterations, with the energy, its change and the residuals:

```
       N       E                     dE             d eps       ncg     rms          rms(c)
DAV:   1     0.248810733445E+04    0.24881E+04   -0.60349E+04 24157   0.294E+03
DAV:   2     0.259458702485E+03   -0.22286E+04   -0.20941E+04 26339   0.114E+03
DAV:   3    -0.158106041426E+03   -0.41756E+03   -0.38367E+03 29169   0.638E+02
DAV:   4    -0.217831327127E+03   -0.59725E+02   -0.56316E+02 28673   0.311E+02
DAV:   5    -0.224353333531E+03   -0.65220E+01   -0.62433E+01 28712   0.117E+02
DAV:   6    -0.225170663161E+03   -0.81733E+00   -0.78646E+00 28512   0.264E+01    0.460E+01
DAV:   7    -0.171173779422E+03    0.53997E+02   -0.20550E+02 24936   0.368E+02    0.220E+01
DAV:   8    -0.170476504845E+03    0.69727E+00   -0.17704E+01 25256   0.127E+02    0.120E+01
DAV:   9    -0.171005316680E+03   -0.52881E+00   -0.48537E+00 27200   0.619E+01    0.775E+00
DAV:  10    -0.171474460358E+03   -0.46914E+00   -0.23126E+00 28976   0.286E+01    0.439E+00
DAV:  11    -0.171654088870E+03   -0.17963E+00   -0.66270E-01 28560   0.355E+01    0.209E+00
DAV:  12    -0.171691650514E+03   -0.37562E-01   -0.25281E-01 28128   0.972E+00    0.107E+00
DAV:  13    -0.171683220698E+03    0.84298E-02   -0.23043E-02 26856   0.750E+00    0.612E-01
DAV:  14    -0.171683668714E+03   -0.44802E-03   -0.17173E-02 28272   0.529E+00    0.210E-01
DAV:  15    -0.171684428972E+03   -0.76026E-03   -0.57082E-03 27112   0.118E+00    0.956E-02
DAV:  16    -0.171684717681E+03   -0.28871E-03   -0.48722E-04 22776   0.543E-01    0.535E-02
DAV:  17    -0.171684824165E+03   -0.10648E-03   -0.18242E-04 14784   0.549E-01    0.316E-02
DAV:  18    -0.171684847080E+03   -0.22914E-04   -0.14784E-04 13064   0.332E-01    0.211E-02
DAV:  19    -0.171684858201E+03   -0.11122E-04   -0.91737E-05 11992   0.298E-01    0.141E-02
DAV:  20    -0.171684881887E+03   -0.23686E-04   -0.96481E-05 11648   0.225E-01    0.119E-02
DAV:  21    -0.171684909284E+03   -0.27397E-04   -0.97568E-05 10952   0.279E-01    0.103E-02
DAV:  22    -0.171684933508E+03   -0.24224E-04   -0.12600E-04 11280   0.293E-01    0.985E-03
DAV:  23    -0.171684956106E+03   -0.22598E-04   -0.15277E-04 13728   0.149E-01    0.990E-03
DAV:  24    -0.171684954951E+03    0.11553E-05   -0.34046E-05 11064   0.151E-01
   1 F= -.17168495E+03 E0= -.17168495E+03  d E =-.340714E-27  mag=     3.9999
```

Transport needs the bands' slopes within a few kT of each edge, which a uniform mesh smooths over where a valley is narrow. So the levels were found on a 12×8×4 mesh, and its spacing was then halved, up to three times, wherever a band bends sharply near an edge. That gave 250 distinct k-points, 196 of them on the uniform mesh. 18 valence and 8 conduction levels come within 1.2 eV of the edges, and BoltzTraP2 fitted each by a Fourier series that reaches 90 Å in real space. The density, the levels and the fit took 2524 s on 16 CPUs (AMD EPYC).

These are the levels in eV that VASP returned at the 160 k-points that come nearest to either edge, with the nearest first. V1 is the highest valence level and C1 the lowest conduction level.

| k | V3 | V2 | V1 | C1 | C2 | C3 |
| --- | --- | --- | --- | --- | --- | --- |
| (0.208, 0, 0.5) | 1.9041 | 1.9991 | 2.0128 | 4.1113 | 4.2284 | 4.7035 |
| (0.5, 0, 0) | 2.0625 | 2.0724 | 2.0747 | 4.3858 | 4.3881 | 4.5227 |
| (0.5, 0, 0.25) | 2.0620 | 2.0719 | 2.0741 | 4.3990 | 4.4014 | 4.5170 |
| (0.208, −0.062, 0.5) | 1.9036 | 1.9998 | 2.0139 | 4.1121 | 4.2285 | 4.7037 |
| (0.208, 0.062, 0.5) | 1.9035 | 1.9998 | 2.0140 | 4.1122 | 4.2283 | 4.7040 |
| (0.5, 0, 0.5) | 2.0616 | 2.0715 | 2.0737 | 4.4124 | 4.4149 | 4.5113 |
| (0.5, 0.125, 0.25) | 2.0597 | 2.0695 | 2.0717 | 4.4026 | 4.4049 | 4.5364 |
| (0.5, 0.125, 0) | 2.0595 | 2.0694 | 2.0716 | 4.3887 | 4.3910 | 4.5438 |
| (0.5, 0.125, 0.5) | 2.0592 | 2.0688 | 2.0710 | 4.4124 | 4.4148 | 4.5319 |
| (0.5, 0.125, −0.25) | 2.0588 | 2.0687 | 2.0709 | 4.3984 | 4.4007 | 4.5393 |
| (0.208, −0.125, 0.5) | 1.9025 | 2.0018 | 2.0171 | 4.1153 | 4.2284 | 4.7008 |
| (0.208, 0.125, 0.5) | 1.9023 | 2.0019 | 2.0173 | 4.1156 | 4.2280 | 4.7020 |
| (0.208, −0.125, 0.375) | 1.9028 | 2.0017 | 2.0213 | 4.1162 | 4.2237 | 4.7089 |
| (0.208, 0.125, −0.375) | 1.9028 | 2.0017 | 2.0214 | 4.1163 | 4.2236 | 4.7094 |
| (0.208, 0.062, −0.375) | 1.9043 | 1.9999 | 2.0151 | 4.1166 | 4.2263 | 4.7084 |
| (0.208, −0.062, 0.375) | 1.9042 | 1.9999 | 2.0151 | 4.1166 | 4.2263 | 4.7082 |
| (0.208, 0, −0.375) | 1.9049 | 1.9993 | 2.0107 | 4.1191 | 4.2284 | 4.7095 |
| (0.208, 0, 0.375) | 1.9048 | 1.9993 | 2.0107 | 4.1192 | 4.2282 | 4.7095 |
| (0.417, 0, 0) | 2.0497 | 2.0545 | 2.0657 | 4.3301 | 4.3720 | 4.5531 |
| (0.208, 0.188, −0.375) | 1.9010 | 2.0043 | 2.0282 | 4.1204 | 4.2205 | 4.6870 |
| (0.208, −0.188, 0.375) | 1.9011 | 2.0042 | 2.0280 | 4.1204 | 4.2207 | 4.6858 |
| (0.5, 0.25, 0.25) | 2.0532 | 2.0625 | 2.0646 | 4.4065 | 4.4088 | 4.5893 |
| (0.5, 0.25, 0.5) | 2.0533 | 2.0621 | 2.0643 | 4.4103 | 4.4126 | 4.5875 |
| (0.5, 0.25, 0) | 2.0519 | 2.0619 | 2.0640 | 4.3962 | 4.3984 | 4.6002 |
| (0.417, 0, 0.25) | 2.0511 | 2.0533 | 2.0637 | 4.3356 | 4.3824 | 4.5484 |
| (0.417, 0, −0.25) | 2.0513 | 2.0533 | 2.0636 | 4.3345 | 4.3835 | 4.5476 |
| (0.5, 0.25, −0.25) | 2.0519 | 2.0615 | 2.0636 | 4.4003 | 4.4025 | 4.5979 |
| (0.417, 0.125, 0) | 2.0465 | 2.0535 | 2.0633 | 4.3280 | 4.3753 | 4.5693 |
| (0.208, −0.062, −0.375) | 1.9049 | 2.0002 | 2.0088 | 4.1228 | 4.2296 | 4.7114 |
| (0.208, 0.062, 0.375) | 1.9047 | 2.0002 | 2.0090 | 4.1229 | 4.2292 | 4.7117 |
| (0.208, −0.188, 0.5) | 1.9019 | 2.0045 | 2.0212 | 4.1229 | 4.2279 | 4.6716 |
| (0.417, −0.125, 0) | 2.0468 | 2.0527 | 2.0630 | 4.3292 | 4.3741 | 4.5701 |
| (0.208, 0.188, 0.5) | 1.9016 | 2.0046 | 2.0215 | 4.1232 | 4.2274 | 4.6726 |
| (0.417, 0.125, 0.25) | 2.0474 | 2.0544 | 2.0627 | 4.3395 | 4.3846 | 4.5645 |
| (0.417, −0.125, −0.25) | 2.0479 | 2.0538 | 2.0622 | 4.3391 | 4.3851 | 4.5643 |
| (0.417, 0.125, −0.25) | 2.0480 | 2.0519 | 2.0610 | 4.3318 | 4.3806 | 4.5661 |
| (0.417, 0, 0.5) | 2.0520 | 2.0534 | 2.0609 | 4.3552 | 4.3786 | 4.5436 |
| (0.417, −0.125, 0.25) | 2.0486 | 2.0510 | 2.0605 | 4.3334 | 4.3789 | 4.5671 |
| (0.417, 0.125, 0.5) | 2.0491 | 2.0527 | 2.0602 | 4.3549 | 4.3776 | 4.5610 |
| (0.417, −0.125, 0.5) | 2.0501 | 2.0520 | 2.0593 | 4.3551 | 4.3776 | 4.5610 |
| (0.25, 0, 0.5) | 1.9342 | 2.0058 | 2.0161 | 4.1269 | 4.2296 | 4.7302 |
| (0.208, −0.125, −0.375) | 1.9053 | 2.0022 | 2.0095 | 4.1281 | 4.2298 | 4.7004 |
| (0.208, 0.125, 0.375) | 1.9050 | 2.0023 | 2.0097 | 4.1283 | 4.2293 | 4.7015 |
| (0.417, 0.25, 0.25) | 2.0401 | 2.0525 | 2.0573 | 4.3427 | 4.3866 | 4.6109 |
| (0.5, 0.375, 0.5) | 2.0475 | 2.0549 | 2.0570 | 4.4067 | 4.4090 | 4.6511 |
| (0.417, −0.25, −0.25) | 2.0406 | 2.0519 | 2.0569 | 4.3429 | 4.3865 | 4.6109 |
| (0.5, 0.375, 0.25) | 2.0461 | 2.0547 | 2.0568 | 4.4077 | 4.4100 | 4.6541 |
| (0.417, 0.25, 0) | 2.0396 | 2.0493 | 2.0565 | 4.3277 | 4.3808 | 4.6175 |
| (0.25, −0.125, 0.5) | 1.9316 | 2.0074 | 2.0201 | 4.1298 | 4.2301 | 4.7221 |
| (0.5, 0.375, −0.25) | 2.0453 | 2.0541 | 2.0562 | 4.4031 | 4.4053 | 4.6651 |
| (0.417, −0.25, 0) | 2.0401 | 2.0483 | 2.0561 | 4.3292 | 4.3792 | 4.6183 |
| (0.25, 0.125, 0.5) | 1.9313 | 2.0076 | 2.0203 | 4.1300 | 4.2298 | 4.7239 |
| (0.417, 0.25, 0.5) | 2.0412 | 2.0519 | 2.0560 | 4.3563 | 4.3741 | 4.6107 |
| (0.5, 0.375, 0) | 2.0438 | 2.0539 | 2.0560 | 4.4037 | 4.4059 | 4.6687 |
| (0.167, 0, 0.5) | 1.8756 | 1.9974 | 2.0099 | 4.1302 | 4.2518 | 4.6666 |
| (0.417, 0.25, −0.25) | 2.0407 | 2.0488 | 2.0552 | 4.3340 | 4.3766 | 4.6172 |
| (0.417, −0.25, 0.5) | 2.0421 | 2.0513 | 2.0551 | 4.3564 | 4.3741 | 4.6107 |
| (0.167, −0.062, 0.5) | 1.8752 | 1.9984 | 2.0112 | 4.1312 | 4.2515 | 4.6675 |
| (0.167, 0.062, 0.5) | 1.8751 | 1.9984 | 2.0112 | 4.1313 | 4.2513 | 4.6677 |
| (0.417, −0.25, 0.25) | 2.0417 | 2.0478 | 2.0543 | 4.3357 | 4.3748 | 4.6180 |
| (0.5, 0.5, 0.5) | 2.0451 | 2.0517 | 2.0538 | 4.4050 | 4.4072 | 4.6802 |
| (0.5, 0.5, 0.25) | 2.0429 | 2.0511 | 2.0532 | 4.4060 | 4.4082 | 4.6911 |
| (0.167, 0.5, 0) | 1.8769 | 2.0162 | 2.0531 | 4.1817 | 4.2037 | 4.7096 |
| (0.25, 0.5, 0) | 1.9337 | 2.0142 | 2.0529 | 4.1587 | 4.1959 | 4.7714 |
| (0.5, 0.5, 0) | 2.0404 | 2.0506 | 2.0526 | 4.4068 | 4.4090 | 4.7024 |
| (0.167, −0.125, 0.5) | 1.8745 | 2.0011 | 2.0145 | 4.1351 | 4.2505 | 4.6628 |
| (0.167, 0.125, 0.5) | 1.8743 | 2.0012 | 2.0147 | 4.1353 | 4.2500 | 4.6637 |
| (0.167, −0.062, 0.375) | 1.8763 | 1.9985 | 2.0127 | 4.1353 | 4.2500 | 4.6701 |
| (0.167, 0.062, −0.375) | 1.8764 | 1.9985 | 2.0128 | 4.1354 | 4.2499 | 4.6704 |
| (0, 0.5, 0.5) | 1.7697 | 2.0464 | 2.0503 | 4.3263 | 4.3574 | 4.4413 |
| (0.417, 0.375, 0.25) | 2.0338 | 2.0484 | 2.0501 | 4.3455 | 4.3844 | 4.6724 |
| (0.417, 0.375, 0.5) | 2.0343 | 2.0500 | 2.0501 | 4.3596 | 4.3696 | 4.6735 |
| (0.167, −0.125, 0.375) | 1.8746 | 2.0008 | 2.0192 | 4.1360 | 4.2467 | 4.6728 |
| (0.167, 0.125, −0.375) | 1.8746 | 2.0008 | 2.0193 | 4.1361 | 4.2465 | 4.6732 |
| (0.417, −0.375, −0.25) | 2.0339 | 2.0480 | 2.0499 | 4.3456 | 4.3843 | 4.6721 |
| (0.417, −0.375, 0.5) | 2.0350 | 2.0495 | 2.0497 | 4.3597 | 4.3695 | 4.6736 |
| (0.417, 0.5, 0.5) | 2.0319 | 2.0470 | 2.0488 | 4.3625 | 4.3664 | 4.7136 |
| (0.417, 0.375, −0.25) | 2.0341 | 2.0452 | 2.0487 | 4.3406 | 4.3749 | 4.6831 |
| (0.167, 0, 0.375) | 1.8775 | 1.9980 | 2.0082 | 4.1374 | 4.2520 | 4.6707 |
| (0.167, 0, −0.375) | 1.8776 | 1.9980 | 2.0081 | 4.1374 | 4.2521 | 4.6707 |
| (0.417, 0.375, 0) | 2.0337 | 2.0436 | 2.0484 | 4.3337 | 4.3818 | 4.6820 |
| (0.417, −0.375, 0) | 2.0341 | 2.0428 | 2.0480 | 4.3348 | 4.3807 | 4.6825 |
| (0.417, −0.375, 0.25) | 2.0350 | 2.0446 | 2.0478 | 4.3421 | 4.3733 | 4.6839 |
| (0.167, 0.375, 0) | 1.8805 | 2.0141 | 2.0474 | 4.1822 | 4.2046 | 4.7004 |
| (0.167, −0.375, 0) | 1.8804 | 2.0141 | 2.0473 | 4.1832 | 4.2036 | 4.6994 |
| (0.25, 0.375, −0.25) | 1.9305 | 2.0132 | 2.0471 | 4.1593 | 4.2046 | 4.7249 |
| (0.25, −0.375, 0.25) | 1.9306 | 2.0131 | 2.0470 | 4.1602 | 4.2036 | 4.7245 |
| (0.25, 0.375, 0) | 1.9349 | 2.0133 | 2.0464 | 4.1580 | 4.1989 | 4.7483 |
| (0.25, −0.375, 0) | 1.9347 | 2.0133 | 2.0464 | 4.1593 | 4.1975 | 4.7473 |
| (0.417, 0.5, −0.25) | 2.0315 | 2.0446 | 2.0460 | 4.3456 | 4.3783 | 4.7159 |
| (0.417, 0.5, 0.25) | 2.0319 | 2.0446 | 2.0456 | 4.3462 | 4.3777 | 4.7179 |
| (0.167, 0.375, −0.25) | 1.8738 | 2.0141 | 2.0455 | 4.1816 | 4.2135 | 4.6352 |
| (0.25, 0.5, −0.25) | 1.9357 | 2.0143 | 2.0455 | 4.1677 | 4.2160 | 4.7548 |
| (0.167, −0.375, 0.25) | 1.8738 | 2.0141 | 2.0454 | 4.1819 | 4.2133 | 4.6349 |
| (0.25, 0.5, 0.25) | 1.9359 | 2.0142 | 2.0453 | 4.1681 | 4.2156 | 4.7549 |
| (0.167, −0.062, −0.375) | 1.8784 | 1.9993 | 2.0063 | 4.1409 | 4.2527 | 4.6733 |
| (0.167, 0.062, 0.375) | 1.8782 | 1.9993 | 2.0064 | 4.1411 | 4.2523 | 4.6734 |
| (0.167, −0.188, 0.375) | 1.8728 | 2.0042 | 2.0260 | 4.1414 | 4.2426 | 4.6456 |
| (0.25, 0.125, −0.25) | 1.9332 | 2.0079 | 2.0213 | 4.1415 | 4.2204 | 4.7293 |
| (0.167, 0.188, −0.375) | 1.8727 | 2.0042 | 2.0261 | 4.1416 | 4.2423 | 4.6464 |
| (0, 0.375, 0.25) | 1.7797 | 2.0424 | 2.0444 | 4.3303 | 4.3645 | 4.4473 |
| (0.417, 0.5, 0) | 2.0319 | 2.0401 | 2.0443 | 4.3386 | 4.3802 | 4.7217 |
| (0, 0.375, 0.5) | 1.7736 | 2.0419 | 2.0442 | 4.3181 | 4.3653 | 4.4389 |
| (0.25, −0.125, 0.25) | 1.9332 | 2.0078 | 2.0213 | 4.1420 | 4.2199 | 4.7274 |
| (0.167, 0.5, −0.25) | 1.8809 | 2.0175 | 2.0437 | 4.1877 | 4.2247 | 4.6529 |
| (0.167, 0.5, 0.25) | 1.8809 | 2.0175 | 2.0436 | 4.1879 | 4.2245 | 4.6525 |
| (0.333, 0.5, 0) | 1.9860 | 2.0264 | 2.0435 | 4.2296 | 4.2807 | 4.7648 |
| (0.333, 0.5, −0.25) | 1.9836 | 2.0273 | 2.0435 | 4.2412 | 4.2880 | 4.7666 |
| (0.333, 0.5, 0.25) | 1.9838 | 2.0271 | 2.0434 | 4.2417 | 4.2875 | 4.7696 |
| (0.25, 0.25, −0.25) | 1.9306 | 2.0107 | 2.0371 | 4.1429 | 4.2095 | 4.7173 |
| (0.333, 0.375, −0.25) | 1.9839 | 2.0281 | 2.0431 | 4.2341 | 4.2803 | 4.7344 |
| (0.333, 0.5, 0.5) | 1.9824 | 2.0279 | 2.0428 | 4.2632 | 4.2851 | 4.7769 |
| (0.333, −0.375, 0.25) | 1.9843 | 2.0277 | 2.0428 | 4.2354 | 4.2789 | 4.7347 |
| (0.167, −0.188, 0.5) | 1.8746 | 2.0050 | 2.0189 | 4.1434 | 4.2488 | 4.6231 |
| (0.25, −0.25, 0.25) | 1.9307 | 2.0105 | 2.0370 | 4.1436 | 4.2087 | 4.7160 |
| (0, 0.5, 0.25) | 1.7837 | 2.0401 | 2.0424 | 4.3518 | 4.3764 | 4.4679 |
| (0.167, 0.188, 0.5) | 1.8744 | 2.0050 | 2.0191 | 4.1437 | 4.2482 | 4.6238 |
| (0.333, 0.375, 0.5) | 1.9846 | 2.0292 | 2.0423 | 4.2550 | 4.2870 | 4.7352 |
| (0.333, −0.375, 0.5) | 1.9850 | 2.0289 | 2.0420 | 4.2548 | 4.2871 | 4.7350 |
| (0.083, 0.5, 0.5) | 1.8117 | 2.0365 | 2.0412 | 4.3045 | 4.3072 | 4.4866 |
| (0.083, 0.5, 0) | 1.8237 | 2.0272 | 2.0408 | 4.2925 | 4.3091 | 4.5853 |
| (0.083, 0.5, 0.25) | 1.8190 | 2.0319 | 2.0408 | 4.2943 | 4.3115 | 4.5239 |
| (0.083, 0.5, −0.25) | 1.8191 | 2.0319 | 2.0408 | 4.2950 | 4.3110 | 4.5242 |
| (0.333, 0.375, 0) | 1.9848 | 2.0282 | 2.0402 | 4.2262 | 4.2847 | 4.7303 |
| (0.333, −0.375, 0) | 1.9850 | 2.0280 | 2.0401 | 4.2273 | 4.2834 | 4.7299 |
| (0.25, −0.25, 0.5) | 1.9295 | 2.0108 | 2.0282 | 4.1462 | 4.2299 | 4.6959 |
| (0.25, 0.25, 0.5) | 1.9291 | 2.0110 | 2.0285 | 4.1465 | 4.2295 | 4.6966 |
| (0.167, −0.125, −0.375) | 1.8798 | 2.0022 | 2.0073 | 4.1467 | 4.2515 | 4.6560 |
| (0.333, 0.375, 0.25) | 1.9830 | 2.0293 | 2.0393 | 4.2414 | 4.2971 | 4.7301 |
| (0.333, −0.375, −0.25) | 1.9832 | 2.0292 | 2.0392 | 4.2415 | 4.2970 | 4.7292 |
| (0.167, 0.125, 0.375) | 1.8796 | 2.0023 | 2.0074 | 4.1469 | 4.2509 | 4.6569 |
| (0.333, 0.25, 0.5) | 1.9909 | 2.0314 | 2.0388 | 4.2402 | 4.2894 | 4.6870 |
| (0.333, −0.25, 0.5) | 1.9915 | 2.0309 | 2.0384 | 4.2401 | 4.2896 | 4.6867 |
| (0, 0.25, 0.25) | 1.7793 | 2.0373 | 2.0380 | 4.3359 | 4.3652 | 4.4601 |
| (0.083, 0.375, 0.25) | 1.8207 | 2.0328 | 2.0378 | 4.2896 | 4.3119 | 4.4785 |
| (0.333, 0.25, −0.25) | 1.9900 | 2.0307 | 2.0378 | 4.2240 | 4.2833 | 4.6895 |
| (0.083, −0.375, −0.25) | 1.8208 | 2.0328 | 2.0377 | 4.2891 | 4.3129 | 4.4780 |
| (0.083, 0.375, 0) | 1.8271 | 2.0259 | 2.0375 | 4.2882 | 4.3117 | 4.5755 |
| (0.333, −0.25, 0.25) | 1.9906 | 2.0302 | 2.0375 | 4.2254 | 4.2818 | 4.6894 |
| (0.083, −0.375, 0) | 1.8271 | 2.0259 | 2.0374 | 4.2878 | 4.3122 | 4.5752 |
| (0.167, 0.25, −0.25) | 1.8743 | 2.0076 | 2.0370 | 4.1577 | 4.2257 | 4.6548 |
| (0.167, −0.25, 0.25) | 1.8742 | 2.0076 | 2.0368 | 4.1578 | 4.2256 | 4.6540 |
| (0.167, −0.125, 0.25) | 1.8789 | 2.0013 | 2.0194 | 4.1494 | 4.2416 | 4.6822 |
| (0.333, 0, 0) | 1.9970 | 2.0275 | 2.0366 | 4.2476 | 4.2866 | 4.6554 |
| (0.167, 0.125, −0.25) | 1.8791 | 2.0013 | 2.0195 | 4.1495 | 4.2415 | 4.6826 |
| (0.083, 0.375, 0.5) | 1.8134 | 2.0325 | 2.0365 | 4.2902 | 4.3153 | 4.4541 |
| (0.083, −0.375, 0.5) | 1.8134 | 2.0326 | 2.0365 | 4.2890 | 4.3171 | 4.4537 |
| (0.083, 0.375, −0.25) | 1.8189 | 2.0257 | 2.0362 | 4.2926 | 4.3108 | 4.5298 |
| (0.083, −0.375, 0.25) | 1.8189 | 2.0257 | 2.0361 | 4.2912 | 4.3122 | 4.5297 |
| (0.333, 0.125, 0) | 1.9941 | 2.0296 | 2.0355 | 4.2375 | 4.2899 | 4.6608 |
| (0.333, −0.125, 0) | 1.9944 | 2.0291 | 2.0353 | 4.2389 | 4.2884 | 4.6610 |
| (0.333, 0.25, 0.25) | 1.9887 | 2.0328 | 2.0350 | 4.2396 | 4.2995 | 4.6860 |
| (0.333, 0.125, 0.25) | 1.9957 | 2.0313 | 2.0349 | 4.2379 | 4.2983 | 4.6570 |
| (0.333, −0.25, −0.25) | 1.9891 | 2.0325 | 2.0346 | 4.2397 | 4.2994 | 4.6855 |
| (0.333, −0.125, −0.25) | 1.9961 | 2.0308 | 2.0346 | 4.2376 | 4.2987 | 4.6567 |
| (0.25, 0.5, 0.5) | 1.9425 | 2.0142 | 2.0345 | 4.1875 | 4.2265 | 4.7523 |
| (0.333, 0, 0.25) | 1.9997 | 2.0293 | 2.0345 | 4.2327 | 4.2963 | 4.6479 |
| (0.333, 0, −0.25) | 1.9998 | 2.0292 | 2.0344 | 4.2319 | 4.2972 | 4.6471 |
| (0.25, 0, −0.25) | 1.9340 | 2.0069 | 2.0094 | 4.1517 | 4.2283 | 4.7462 |
| (0, 0.5, 0) | 1.7958 | 2.0333 | 2.0341 | 4.3720 | 4.3843 | 4.5116 |

BoltzTraP2 returned 2.0747 eV for the valence band's top and 4.1114 eV for the conduction band's bottom. Their difference is a gap of 2.037 eV, against 1.032 eV in the run that relaxed the cell, which had rVV10 and other settings, and no Hubbard term. The gap is left as it is, with no hybrid's correction.

A series can swing between its points, so 40 further k-points beside the edges were calculated and kept out of the fit:

| k | V1 calculated | V1 fitted | C1 calculated | C1 fitted |
| --- | --- | --- | --- | --- |
| (0.161, −0.005, −0.493) | 2.0094 | 2.0094 | 4.1358 | 4.1358 |
| (0.162, 0.014, 0.461) | 2.0092 | 2.0092 | 4.1352 | 4.1352 |
| (0.183, −0.035, 0.476) | 2.0118 | 2.0118 | 4.1189 | 4.1190 |
| (0.196, 0.028, 0.398) | 2.0097 | 2.0097 | 4.1198 | 4.1199 |
| (0.161, 0.12, −0.493) | 2.0143 | 2.0143 | 4.1401 | 4.1401 |
| (0.162, 0.139, 0.461) | 2.0131 | 2.0132 | 4.1434 | 4.1434 |
| (0.183, 0.09, 0.476) | 2.0126 | 2.0126 | 4.1221 | 4.1222 |
| (0.196, 0.153, 0.398) | 2.0114 | 2.0114 | 4.1307 | 4.1306 |
| (0.244, −0.005, −0.493) | 2.0155 | 2.0155 | 4.1228 | 4.1228 |
| (0.246, 0.014, 0.461) | 2.0154 | 2.0154 | 4.1248 | 4.1247 |
| (0.266, −0.035, 0.476) | 2.0184 | 2.0184 | 4.1408 | 4.1407 |
| (0.279, 0.028, 0.398) | 2.0188 | 2.0187 | 4.1599 | 4.1593 |
| (0.244, 0.12, −0.493) | 2.0197 | 2.0197 | 4.1253 | 4.1253 |
| (0.246, 0.139, 0.461) | 2.0190 | 2.0190 | 4.1309 | 4.1308 |
| (0.266, 0.09, 0.476) | 2.0196 | 2.0195 | 4.1430 | 4.1430 |
| (0.279, 0.153, 0.398) | 2.0218 | 2.0215 | 4.1672 | 4.1671 |
| (0.244, −0.13, −0.493) | 2.0196 | 2.0196 | 4.1266 | 4.1266 |
| (0.246, −0.111, 0.461) | 2.0201 | 2.0201 | 4.1248 | 4.1248 |
| (0.266, −0.16, 0.476) | 2.0247 | 2.0247 | 4.1445 | 4.1449 |
| (0.279, −0.097, 0.398) | 2.0230 | 2.0231 | 4.1557 | 4.1556 |
| (0.494, −0.005, 0.007) | 2.0747 | 2.0747 | 4.3847 | 4.3855 |
| (0.496, 0.014, −0.039) | 2.0746 | 2.0746 | 4.3853 | 4.3859 |
| (−0.484, −0.035, −0.024) | 2.0745 | 2.0742 | 4.3809 | 4.3837 |
| (−0.471, 0.028, −0.102) | 2.0739 | 2.0734 | 4.3754 | 4.3794 |
| (0.494, −0.005, 0.257) | 2.0741 | 2.0740 | 4.3987 | 4.3992 |
| (0.496, 0.014, 0.211) | 2.0743 | 2.0743 | 4.3956 | 4.3958 |
| (−0.484, −0.035, 0.226) | 2.0737 | 2.0735 | 4.3898 | 4.3932 |
| (−0.471, 0.028, 0.148) | 2.0737 | 2.0733 | 4.3776 | 4.3821 |
| (0.494, −0.005, −0.493) | 2.0736 | 2.0736 | 4.4119 | 4.4121 |
| (0.496, 0.014, 0.461) | 2.0737 | 2.0736 | 4.4120 | 4.4119 |
| (−0.484, −0.035, 0.476) | 2.0731 | 2.0730 | 4.4088 | 4.4099 |
| (−0.471, 0.028, 0.398) | 2.0720 | 2.0720 | 4.3985 | 4.4015 |
| (0.494, 0.12, 0.007) | 2.0720 | 2.0718 | 4.3868 | 4.3881 |
| (0.496, 0.139, −0.039) | 2.0709 | 2.0708 | 4.3879 | 4.3888 |
| (−0.484, 0.09, −0.024) | 2.0730 | 2.0727 | 4.3823 | 4.3847 |
| (−0.471, 0.153, −0.102) | 2.0694 | 2.0688 | 4.3774 | 4.3812 |
| (0.494, 0.12, 0.257) | 2.0720 | 2.0719 | 4.4019 | 4.4026 |
| (0.496, 0.139, 0.211) | 2.0712 | 2.0712 | 4.3994 | 4.3999 |
| (−0.484, 0.09, 0.226) | 2.0727 | 2.0727 | 4.3933 | 4.3964 |
| (−0.471, 0.153, 0.148) | 2.0701 | 2.0695 | 4.3825 | 4.3868 |

Over all the bands, weighted by how near each level is to its edge, the root mean square miss is 0.4 meV. The series doesn't overshoot the calculated edges.

### Valleys and band edges

A valley is a minimum of a band's distance from the gap. Minima with a barrier of under 15 meV between them count as one valley, which is placed at a point of symmetry if it holds one, and its depth is that of its lowest point. These lie within 0.3 eV of their edge. Copies are those that symmetry makes, less any that are joined in that way, and more copies or bands hold more carriers at the same energy. Each band here holds one electron to a cell, since the two spins are counted apart.

| Carriers | k | Depth (eV) | Copies | Bands |
| --- | --- | --- | --- | --- |
| holes | (0.5, 0, 0) | 0.000 | 1 | 4 |
| holes | (0, 0.5, 0.5) | 0.028 | 1 | 1 |
| holes | (0.333, 0.467, 0.444) | 0.292 | 2 | 1 |
| electrons | (0.208, 0, 0.5) | 0.000 | 2 | 1 |
| electrons | (0.208, −0.383, 0.083) | 0.072 | 2 | 1 |

The highest valence band is 0.08 eV wide among the calculated points, and the lowest conduction band 0.30 eV.

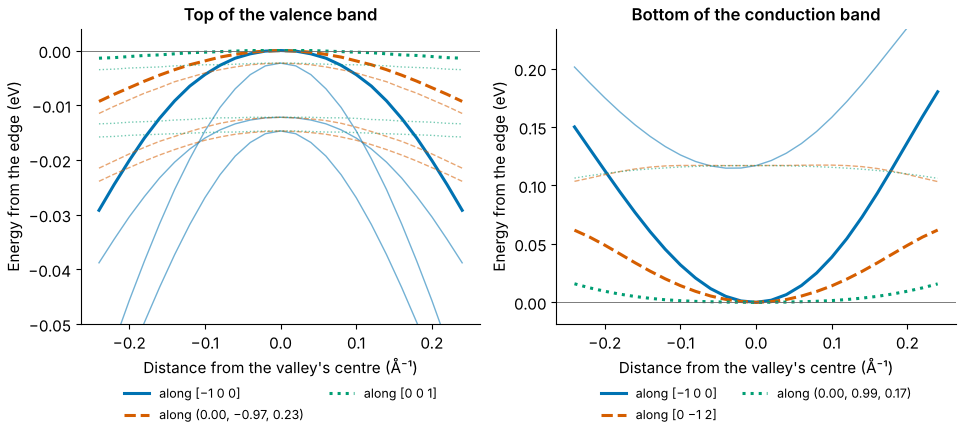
The interpolated bands of NiH2BrN (S2) near each edge, in r²SCAN+U, along the three principal axes of that side's conductivity. Thick lines are the band at the edge, and thin ones any of the next three that come into view. The two panels have their own scales.

The band at the holes' edge, in eV from that edge, through k = (0.5, 0, 0):

| Distance (Å⁻¹) | Along [−1 0 0] | Along (0.00, −0.97, 0.23) | Along [0 0 1] |
| --- | --- | --- | --- |
| −0.24 | −0.0292 | −0.0093 | −0.0014 |
| −0.22 | −0.0245 | −0.0080 | −0.0013 |
| −0.20 | −0.0201 | −0.0068 | −0.0011 |
| −0.18 | −0.0160 | −0.0056 | −0.0009 |
| −0.16 | −0.0124 | −0.0045 | −0.0008 |
| −0.14 | −0.0092 | −0.0035 | −0.0006 |
| −0.12 | −0.0065 | −0.0026 | −0.0004 |
| −0.10 | −0.0044 | −0.0019 | −0.0003 |
| −0.08 | −0.0027 | −0.0012 | −0.0002 |
| −0.06 | −0.0014 | −0.0007 | −0.0001 |
| −0.04 | −0.0006 | −0.0003 | 0.0000 |
| −0.02 | −0.0001 | −0.0001 | 0.0000 |
| 0.00 | 0.0000 | 0.0000 | 0.0000 |
| 0.02 | −0.0001 | −0.0001 | 0.0000 |
| 0.04 | −0.0006 | −0.0003 | 0.0000 |
| 0.06 | −0.0014 | −0.0007 | −0.0001 |
| 0.08 | −0.0027 | −0.0012 | −0.0002 |
| 0.10 | −0.0044 | −0.0019 | −0.0003 |
| 0.12 | −0.0065 | −0.0026 | −0.0004 |
| 0.14 | −0.0092 | −0.0035 | −0.0006 |
| 0.16 | −0.0124 | −0.0045 | −0.0008 |
| 0.18 | −0.0160 | −0.0056 | −0.0009 |
| 0.20 | −0.0201 | −0.0068 | −0.0011 |
| 0.22 | −0.0245 | −0.0080 | −0.0013 |
| 0.24 | −0.0292 | −0.0093 | −0.0014 |

Its rise is its mean move away from the gap at ±0.04 Å⁻¹, and a parabola has m/mₑ = 3.81 eV Å² × k² over that rise. These masses are the fitted series' at this one point, and the next section's average over all the warm carriers. A rise that is smaller than the fit's miss of 0.4 meV gives only a rough one.

| Along | Rise (meV) | Mass (mₑ) |
| --- | --- | --- |
| [−1 0 0] | 0.60 | 10 |
| (0.00, −0.97, 0.23) | 0.30 | 20 |
| [0 0 1] | 0.00 | flat |

The band at the electrons' edge, in eV from that edge, through k = (0.208, 0, 0.5):

| Distance (Å⁻¹) | Along [−1 0 0] | Along [0 −1 2] | Along (0.00, 0.99, 0.17) |
| --- | --- | --- | --- |
| −0.24 | 0.1501 | 0.0617 | 0.0158 |
| −0.22 | 0.1314 | 0.0558 | 0.0123 |
| −0.20 | 0.1128 | 0.0489 | 0.0094 |
| −0.18 | 0.0945 | 0.0414 | 0.0069 |
| −0.16 | 0.0769 | 0.0338 | 0.0049 |
| −0.14 | 0.0604 | 0.0266 | 0.0033 |
| −0.12 | 0.0453 | 0.0200 | 0.0021 |
| −0.10 | 0.0320 | 0.0142 | 0.0013 |
| −0.08 | 0.0207 | 0.0093 | 0.0007 |
| −0.06 | 0.0116 | 0.0053 | 0.0004 |
| −0.04 | 0.0050 | 0.0024 | 0.0001 |
| −0.02 | 0.0011 | 0.0006 | 0.0000 |
| 0.00 | −0.0001 | −0.0001 | −0.0001 |
| 0.02 | 0.0017 | 0.0005 | 0.0000 |
| 0.04 | 0.0065 | 0.0023 | 0.0001 |
| 0.06 | 0.0143 | 0.0053 | 0.0004 |
| 0.08 | 0.0250 | 0.0092 | 0.0008 |
| 0.10 | 0.0385 | 0.0140 | 0.0014 |
| 0.12 | 0.0545 | 0.0198 | 0.0023 |
| 0.14 | 0.0729 | 0.0264 | 0.0035 |
| 0.16 | 0.0931 | 0.0336 | 0.0050 |
| 0.18 | 0.1147 | 0.0412 | 0.0070 |
| 0.20 | 0.1369 | 0.0487 | 0.0094 |
| 0.22 | 0.1590 | 0.0558 | 0.0123 |
| 0.24 | 0.1802 | 0.0618 | 0.0157 |

Its rises and masses are found in the same way.

| Along | Rise (meV) | Mass (mₑ) |
| --- | --- | --- |
| [−1 0 0] | 5.85 | 1.0 |
| [0 −1 2] | 2.45 | 2.5 |
| (0.00, 0.99, 0.17) | 0.20 | flat |

### Effective masses

The mass that counts for conduction averages over every valley and band that the carriers occupy. With one time τ between collisions, σ = ne²τ/m, so the calculated σ/τ and n give the tensor 1/m without any knowledge of τ.

For holes at 300 K, BoltzTraP2 returned these densities and conductivities, with σ/τ in 10¹⁶ S/(m s):

| Fermi level into the band (eV) | Holes per cm³ | xx | xy | xz | yy | yz | zz |
| --- | --- | --- | --- | --- | --- | --- | --- |
| −0.320 | 1.10×10¹⁶ | 0.0030 | 0.0000 | 0.0000 | 0.0003 | −0.0001 | 0.0001 |
| −0.300 | 2.38×10¹⁶ | 0.0066 | 0.0000 | 0.0000 | 0.0008 | −0.0001 | 0.0003 |
| −0.280 | 5.16×10¹⁶ | 0.0142 | 0.0000 | 0.0000 | 0.0016 | −0.0002 | 0.0007 |
| −0.260 | 1.12×10¹⁷ | 0.0308 | 0.0000 | 0.0000 | 0.0036 | −0.0005 | 0.0014 |
| −0.240 | 2.43×10¹⁷ | 0.0667 | 0.0000 | 0.0000 | 0.0077 | −0.0012 | 0.0031 |
| −0.220 | 5.26×10¹⁷ | 0.1446 | −0.0001 | 0.0000 | 0.0167 | −0.0025 | 0.0067 |
| −0.200 | 1.14×10¹⁸ | 0.3134 | −0.0001 | −0.0001 | 0.0363 | −0.0054 | 0.0145 |
| −0.180 | 2.47×10¹⁸ | 0.6791 | −0.0003 | −0.0002 | 0.0786 | −0.0118 | 0.0313 |
| −0.160 | 5.35×10¹⁸ | 1.4713 | −0.0006 | −0.0005 | 0.1703 | −0.0255 | 0.0679 |
| −0.140 | 1.16×10¹⁹ | 3.1853 | −0.0013 | −0.0011 | 0.3686 | −0.0551 | 0.1470 |
| −0.120 | 2.51×10¹⁹ | 6.8861 | −0.0029 | −0.0023 | 0.7964 | −0.1192 | 0.3179 |
| −0.100 | 5.41×10¹⁹ | 14.8405 | −0.0063 | −0.0050 | 1.7145 | −0.2572 | 0.6857 |

Between those rows, the 1.0×10¹⁷ holes per cm³ of a net doping of 10¹⁷ have this σ/τ, in the same unit:

```
    0.027493    -0.000011    -0.000009
   -0.000011     0.003182    -0.000476
   -0.000009    -0.000476     0.001268
```

Dividing by ne²/mₑ = 0.2818, also in that unit, gives 1/m in 1/mₑ:

```
    0.09756    -0.00004    -0.00003
   -0.00004     0.01129    -0.00169
   -0.00003    -0.00169     0.00450
```

Its principal masses are 10 along [1 0 0], over 30 along (0.00, 0.97, −0.23) and over 30 along [0 0 1]. The conductivity mass of grains side by side is their harmonic mean, 26.5 mₑ. The Fermi level lies 0.263 eV from the edge, inside the gap, where one parabolic band of free electrons would hold 9.61×10¹⁴ per cm³. The density-of-states mass is therefore (1.00×10¹⁷/9.61×10¹⁴)^(2/3) = 22.1 mₑ.

With four different tenths of the k-points left out of the fit, though never the two at the edges, the conductivity mass is 26.48, 26.51, 26.53 and 26.49. Its largest change, 0.063 mₑ, is taken as the error from the sampling.

For electrons at 300 K, BoltzTraP2 returned these densities and conductivities, with σ/τ in 10¹⁶ S/(m s):

| Fermi level into the band (eV) | Electrons per cm³ | xx | xy | xz | yy | yz | zz |
| --- | --- | --- | --- | --- | --- | --- | --- |
| −0.257 | 1.22×10¹⁶ | 0.0253 | 0.0000 | 0.0000 | 0.0013 | −0.0005 | 0.0041 |
| −0.237 | 2.65×10¹⁶ | 0.0548 | −0.0001 | −0.0001 | 0.0029 | −0.0011 | 0.0089 |
| −0.217 | 5.74×10¹⁶ | 0.1188 | −0.0002 | −0.0002 | 0.0063 | −0.0023 | 0.0192 |
| −0.197 | 1.24×10¹⁷ | 0.2575 | −0.0005 | −0.0004 | 0.0135 | −0.0050 | 0.0417 |
| −0.177 | 2.70×10¹⁷ | 0.5580 | −0.0011 | −0.0008 | 0.0294 | −0.0108 | 0.0903 |
| −0.157 | 5.84×10¹⁷ | 1.2091 | −0.0024 | −0.0017 | 0.0636 | −0.0233 | 0.1956 |
| −0.137 | 1.26×10¹⁸ | 2.6185 | −0.0051 | −0.0037 | 0.1377 | −0.0505 | 0.4234 |
| −0.117 | 2.74×10¹⁸ | 5.6649 | −0.0111 | −0.0080 | 0.2975 | −0.1091 | 0.9147 |
| −0.097 | 5.91×10¹⁸ | 12.2279 | −0.0239 | −0.0172 | 0.6408 | −0.2347 | 1.9683 |
| −0.077 | 1.27×10¹⁹ | 26.2686 | −0.0513 | −0.0369 | 1.3702 | −0.5008 | 4.2007 |
| −0.057 | 2.71×10¹⁹ | 55.8755 | −0.1091 | −0.0780 | 2.8853 | −1.0500 | 8.8124 |
| −0.037 | 5.68×10¹⁹ | 116.5460 | −0.2278 | −0.1605 | 5.8939 | −2.1257 | 17.8674 |

Between those rows, the 1.0×10¹⁷ electrons per cm³ of a net doping of 10¹⁷ have this σ/τ, in the same unit:

```
    0.207057    -0.000404    -0.000293
   -0.000404     0.010895    -0.003998
   -0.000293    -0.003998     0.033517
```

Dividing by ne²/mₑ = 0.2818, also in that unit, gives 1/m in 1/mₑ:

```
    0.73478    -0.00143    -0.00104
   -0.00143     0.03866    -0.01419
   -0.00104    -0.01419     0.11894
```

Its principal masses are 1.4 along [1 0 0], 8.2 along [0 −1 2] and 28 along (0.00, 0.99, 0.17). The conductivity mass of grains side by side is their harmonic mean, 3.36 mₑ. The Fermi level lies 0.202 eV from the edge, inside the gap, where one parabolic band of free electrons would hold 1.00×10¹⁶ per cm³. The density-of-states mass is therefore (1.00×10¹⁷/1.00×10¹⁶)^(2/3) = 4.64 mₑ.

With four different tenths of the k-points left out of the fit, though never the two at the edges, the conductivity mass is 3.364, 3.367, 3.381 and 3.362. Its largest change, 0.019 mₑ, is taken as the error from the sampling. BoltzTraP2's four fits and sums, for both carriers, took 23 s on 4 CPUs (Intel Xeon).

Hotter carriers reach further from the edge, where a band is no longer a parabola and other valleys begin:

| Carriers | T (K) | Lightest | Middle | Heaviest | Conductivity mass | Density-of-states mass |
| --- | --- | --- | --- | --- | --- | --- |
| holes | 300 | 10.2 | over 30 | over 30 | 26.5 | 22.1 |
| holes | 600 | 14.0 | over 30 | over 30 | over 30 | 17.4 |
| holes | 900 | 16.8 | over 30 | over 30 | over 30 | 14.1 |
| electrons | 300 | 1.36 | 8.24 | 27.6 | 3.36 | 4.64 |
| electrons | 600 | 1.74 | 20.3 | over 30 | 4.69 | 5.02 |
| electrons | 900 | 2.23 | over 30 | over 30 | 6.12 | 4.94 |

### The undoped crystal

A band holds carriers as N = 2(m kT/2πħ²)^(3/2) levels at its edge would, with m the density-of-states mass above. Heat then excites nᵢ = √(N_c N_v) exp(−E_g/2kT) of each kind. The gap is 2.037 eV, as these bands have it, and is kept at its value for atoms at rest.

| T (K) | N_c (per cm³) | N_v (per cm³) | E_g/2kT | nᵢ (per cm³) | Fermi level above the valence top (eV) |
| --- | --- | --- | --- | --- | --- |
| 300 | 2.51×10²⁰ | 2.61×10²¹ | 39.39 | 6320 | 1.049 |
| 600 | 7.98×10²⁰ | 5.16×10²¹ | 19.70 | 5.67×10¹² | 1.067 |
| 900 | 1.43×10²¹ | 6.90×10²¹ | 13.13 | 6.24×10¹⁵ | 1.079 |

### Limits

A mass's error bar is its largest change when a tenth of the k-points is left out of the fit. That covers the sampling alone, and not the functional or the model. Two of the holes' bands meet within 0.1 eV of the edge. The series rounds such a crossing, which can move the mass by more than its error bar. Any open shell's filling is the one in which the run settled, and wasn't compared with others. No Boltzmann mobility is given. Moments that heat has disordered would scatter the carriers and change their bands, which this calculation leaves out. Whether the crystal can be doped is a question for its defects.

## Thermoelectric transport in NiH2BrN (S2)

The bands are VASP's, in r²SCAN, with a Hubbard U where the polymorph has one.

The values are those of state S2, which stands for the polymorph. The bands, and any rates of scattering, are those of the calculation of the carriers.

### From the bands alone

The Seebeck coefficient S is the mean entropy that a carrier takes with it, over its charge. It depends on how the time between collisions changes with energy, and not on its size, so with few carriers, all of one kind, the bands nearly settle it. Rigid bands are filled to each doping. Two simple models show how much it hangs on the scattering: one time for all carriers, and a rate in proportion to the density of states, as sound waves give. σ/τ is the conductivity for each second of that one time. A mean S is tr(σS)/tr σ, in which each direction counts by its conductivity, so off-diagonal terms can put it outside the three entries shown. The second model's rate can turn the sign of S, which is that model's doing and no prediction. Where heat excites about as many carriers as the doping gives, electrons and holes cancel in S, which then hangs on the gap and on the ratio of their times.

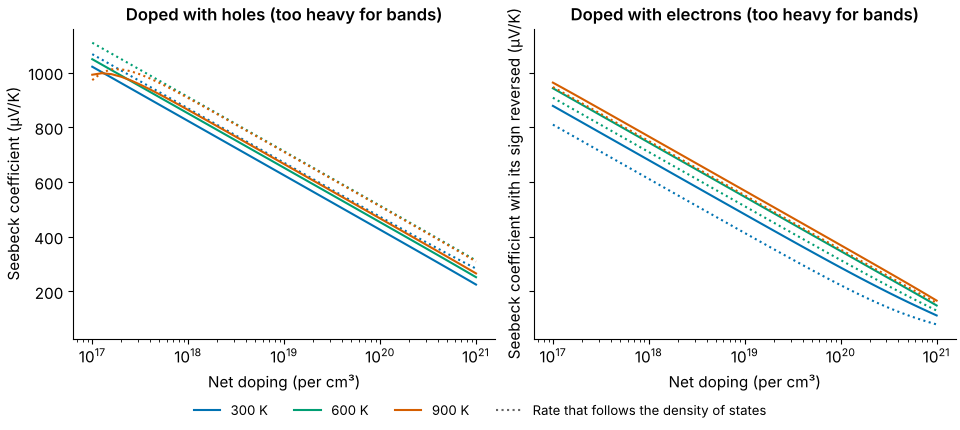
The Seebeck coefficient of NiH2BrN (S2) from its bands alone, for grains side by side. Solid lines give every carrier the same time between collisions, and dotted ones a rate of scattering in proportion to the density of states. Where the carriers are too heavy for bands, the values are only formal.

With holes, which are too heavy for band transport, so that these are formal values, BoltzTraP2's sums give the following, with S in μV/K:

| T (K) | Net doping per cm³ | Fermi level into the band (eV) | S xx | S yy | S zz | Mean S | Mean S in the second model | σ/τ (S/(m s)) |
| --- | --- | --- | --- | --- | --- | --- | --- | --- |
| 300 | 10¹⁷ | −0.263 | +1024 | +995 | +1017 | +1021 | +1067 | 1.06×10¹⁴ |
| 300 | 3×10¹⁷ | −0.235 | +930 | +901 | +923 | +927 | +973 | 3.19×10¹⁴ |
| 300 | 10¹⁸ | −0.203 | +826 | +797 | +819 | +823 | +869 | 1.06×10¹⁵ |
| 300 | 3×10¹⁸ | −0.175 | +731 | +702 | +724 | +728 | +774 | 3.19×10¹⁵ |
| 300 | 10¹⁹ | −0.144 | +627 | +599 | +620 | +624 | +670 | 1.06×10¹⁶ |
| 300 | 3×10¹⁹ | −0.115 | +533 | +504 | +526 | +530 | +576 | 3.19×10¹⁶ |
| 300 | 10²⁰ | −0.084 | +429 | +400 | +421 | +426 | +473 | 1.06×10¹⁷ |
| 300 | 3×10²⁰ | −0.055 | +334 | +304 | +325 | +331 | +381 | 3.14×10¹⁷ |
| 300 | 10²¹ | −0.021 | +229 | +197 | +215 | +225 | +284 | 1.00×10¹⁸ |
| 600 | 10¹⁷ | −0.561 | +1052 | +1013 | +1036 | +1049 | +1109 | 7.54×10¹³ |
| 600 | 3×10¹⁷ | −0.504 | +958 | +918 | +941 | +954 | +1014 | 2.26×10¹⁴ |
| 600 | 10¹⁸ | −0.442 | +854 | +814 | +837 | +850 | +911 | 7.54×10¹⁴ |
| 600 | 3×10¹⁸ | −0.385 | +759 | +720 | +743 | +756 | +816 | 2.26×10¹⁵ |
| 600 | 10¹⁹ | −0.323 | +655 | +616 | +639 | +652 | +712 | 7.54×10¹⁵ |
| 600 | 3×10¹⁹ | −0.266 | +561 | +521 | +544 | +557 | +617 | 2.26×10¹⁶ |
| 600 | 10²⁰ | −0.203 | +457 | +417 | +440 | +453 | +513 | 7.51×10¹⁶ |
| 600 | 3×10²⁰ | −0.146 | +362 | +321 | +345 | +358 | +418 | 2.23×10¹⁷ |
| 600 | 10²¹ | −0.080 | +256 | +214 | +239 | +252 | +313 | 7.24×10¹⁷ |
| 900 | 10¹⁷ | −0.864 | +990 | +1019 | +987 | +992 | +972 | 6.44×10¹³ |
| 900 | 3×10¹⁷ | −0.779 | +959 | +949 | +996 | +960 | +996 | 1.88×10¹⁴ |
| 900 | 10¹⁸ | −0.686 | +862 | +848 | +904 | +863 | +907 | 6.23×10¹⁴ |
| 900 | 3×10¹⁸ | −0.600 | +768 | +753 | +811 | +769 | +813 | 1.87×10¹⁵ |
| 900 | 10¹⁹ | −0.507 | +665 | +650 | +707 | +666 | +710 | 6.23×10¹⁵ |
| 900 | 3×10¹⁹ | −0.422 | +570 | +555 | +612 | +571 | +615 | 1.87×10¹⁶ |
| 900 | 10²⁰ | −0.328 | +466 | +451 | +509 | +467 | +511 | 6.21×10¹⁶ |
| 900 | 3×10²⁰ | −0.241 | +371 | +356 | +415 | +372 | +416 | 1.85×10¹⁷ |
| 900 | 10²¹ | −0.143 | +265 | +252 | +314 | +266 | +309 | 6.03×10¹⁷ |

With four different tenths of the k-points left out of the fit, the mean S at 300 K and 10¹⁹ holes per cm³ is +624.4, +624.5, +624.4 and +624.5.

With electrons, which are too heavy for band transport, so that these are formal values, BoltzTraP2's sums give the following, with S in μV/K:

| T (K) | Net doping per cm³ | Fermi level into the band (eV) | S xx | S yy | S zz | Mean S | Mean S in the second model | σ/τ (S/(m s)) |
| --- | --- | --- | --- | --- | --- | --- | --- | --- |
| 300 | 10¹⁷ | −0.202 | −892 | −826 | −812 | −878 | −810 | 8.38×10¹⁴ |
| 300 | 3×10¹⁷ | −0.174 | −797 | −731 | −717 | −784 | −715 | 2.51×10¹⁵ |
| 300 | 10¹⁸ | −0.143 | −693 | −627 | −613 | −680 | −611 | 8.38×10¹⁵ |
| 300 | 3×10¹⁸ | −0.114 | −599 | −533 | −519 | −585 | −517 | 2.51×10¹⁶ |
| 300 | 10¹⁹ | −0.083 | −495 | −429 | −415 | −482 | −414 | 8.36×10¹⁶ |
| 300 | 3×10¹⁹ | −0.054 | −402 | −335 | −321 | −388 | −321 | 2.49×10¹⁷ |
| 300 | 10²⁰ | −0.021 | −300 | −232 | −218 | −287 | −223 | 8.12×10¹⁷ |
| 300 | 3×10²⁰ | +0.013 | −212 | −140 | −127 | −200 | −144 | 2.31×10¹⁸ |
| 300 | 10²¹ | +0.062 | −120 | −47 | −33 | −112 | −80 | 6.67×10¹⁸ |
| 600 | 10¹⁷ | −0.465 | −950 | −902 | −878 | −943 | −908 | 6.01×10¹⁴ |
| 600 | 3×10¹⁷ | −0.408 | −855 | −807 | −783 | −848 | −813 | 1.80×10¹⁵ |
| 600 | 10¹⁸ | −0.345 | −751 | −703 | −680 | −744 | −710 | 6.01×10¹⁵ |
| 600 | 3×10¹⁸ | −0.289 | −656 | −609 | −585 | −650 | −615 | 1.80×10¹⁶ |
| 600 | 10¹⁹ | −0.226 | −553 | −505 | −481 | −546 | −511 | 6.00×10¹⁶ |
| 600 | 3×10¹⁹ | −0.169 | −458 | −410 | −386 | −451 | −417 | 1.79×10¹⁷ |
| 600 | 10²⁰ | −0.105 | −354 | −307 | −283 | −348 | −315 | 5.92×10¹⁷ |
| 600 | 3×10²⁰ | −0.044 | −259 | −215 | −188 | −253 | −224 | 1.72×10¹⁸ |
| 600 | 10²¹ | +0.032 | −153 | −122 | −85 | −149 | −130 | 5.19×10¹⁸ |
| 900 | 10¹⁷ | −0.742 | −965 | −986 | −923 | −963 | −947 | 4.63×10¹⁴ |
| 900 | 3×10¹⁷ | −0.657 | −872 | −895 | −830 | −870 | −853 | 1.38×10¹⁵ |
| 900 | 10¹⁸ | −0.564 | −768 | −792 | −726 | −766 | −750 | 4.61×10¹⁵ |
| 900 | 3×10¹⁸ | −0.478 | −674 | −697 | −631 | −672 | −655 | 1.38×10¹⁶ |
| 900 | 10¹⁹ | −0.385 | −570 | −593 | −528 | −568 | −551 | 4.60×10¹⁶ |
| 900 | 3×10¹⁹ | −0.299 | −475 | −499 | −433 | −473 | −457 | 1.38×10¹⁷ |
| 900 | 10²⁰ | −0.205 | −371 | −397 | −329 | −369 | −353 | 4.55×10¹⁷ |
| 900 | 3×10²⁰ | −0.115 | −275 | −308 | −236 | −274 | −260 | 1.33×10¹⁸ |
| 900 | 10²¹ | −0.008 | −167 | −225 | −137 | −167 | −158 | 4.04×10¹⁸ |

With four different tenths of the k-points left out of the fit, the mean S at 300 K and 10¹⁹ electrons per cm³ is −481.9, −481.6, −481.8 and −481.7.

### Limits

The error bar on a Seebeck coefficient from the bands alone is its largest change when a tenth of the k-points is left out of the fit. That covers the sampling alone, and not the functional or the model. Two of the holes' bands meet within 0.1 eV of the edge. The series rounds such a crossing, which can move the mass by more than its error bar. U − J is 2.2 eV on Ni d, as fixed by matching HSE06's moment in this compound. The moments were started parallel, as in the lowest of the calculated orders that fit this cell, and the cell ended with 4.0 μB. That state is kept at every temperature. That parts the two spins' edges by 12 meV for holes and 468 meV for electrons. Once heat disorders the moments both spins would count alike, which can double a band's effective density of states and add up to (k/e) ln 2 to the size of its Seebeck coefficient. Any open shell's filling is the one in which the run settled, and wasn't compared with others. No power factor is given. Moments that heat has disordered would scatter the carriers and change their bands, which this calculation leaves out. The holes are so heavy that they may hop, and the Seebeck coefficient of a band then doesn't apply. The electrons are so heavy that they may hop, and the Seebeck coefficient of a band then doesn't apply. The bands are taken as rigid, and as they are at 0 K. Whether the crystal can be doped so far, or survives these temperatures, isn't decided here.
